# Simulated properties of Ba5Eu2Se4O16, polymorph S11

The nominal charges in Ba5Eu2Se4O16 are Ba +2, Eu +3, Se +4 and O -2. A structure search gave the polymorphs and their orderings their names. “The learned potential” is the interatomic potential of that search. Our DFT code, like VASP, is a plane-wave DFT code. r²SCAN+EpsX is a hybrid whose share of exact exchange is set by the crystal's calculated ε∞. These logs supplement a report on the compound, whose other calculations supply the inputs that aren't derived here.

S11, an ordered state, as relaxed in r²SCAN+rVV10 with no U, in fractional coordinates:
P-1; a 8.902, b 9.065, c 11.800, α 90.1, β 91.6, γ 90.1
Ba 2i 0.477 0.507 0.174
Ba 2i 0.993 0.997 0.832
Ba 2i 0.496 0.025 0.174
Ba 2i 0.993 0.503 0.832
Ba 1b 0.000 0.000 0.500
Ba 1g 0.000 0.500 0.500
Eu 2i 0.250 0.250 0.995
Eu 2i 0.249 0.751 0.998
Se 2i 0.252 0.772 0.343
Se 2i 0.741 0.275 0.332
Se 2i 0.744 0.772 0.325
Se 2i 0.248 0.269 0.345
O 2i 0.790 0.504 0.995
O 2i 0.292 0.004 0.998
O 2i 0.220 0.043 0.667
O 2i 0.750 0.764 0.800
O 2i 0.757 0.273 0.800
O 2i 0.196 0.768 0.801
O 2i 0.554 0.268 0.304
O 2i 0.938 0.762 0.630
O 2i 0.563 0.766 0.279
O 2i 0.779 0.459 0.333
O 2i 0.930 0.259 0.620
O 2i 0.829 0.736 0.199
O 2i 0.752 0.042 0.667
O 2i 0.244 0.457 0.342
O 2i 0.495 0.708 0.989
O 2i 0.003 0.794 0.997
Ba has 7 to 9 O at 2.68–3.27 Å (uncounted ones from 3.22); Eu has 6 O at 2.23–2.42 Å; Se has 3 O at 1.69–1.73 Å.
By those neighbours, the Ba polyhedra share corners, edges and faces with one another and form a three-dimensional network; the Eu polyhedra share corners with one another and form sheets; no two Se share an anion. All the bonds between cations and anions together form a three-dimensional network.

A calculation below may use another cell or other axes, or relax the structure again.

## Magnetism of Ba5Eu2Se4O16, polymorph S11

These runs look for the magnetic ground state. They fix a Hubbard U, try several fillings of the open shells, and go on to compare spin orders where there are any to compare.

Starting structure, polymorph S11, as r²SCAN+rVV10 relaxed it
atoms  volume (Å³ an atom)
54     17.626

Our DFT code, linear response in r²SCAN+U, polymorph S11, in a first state, with U in = Eu 4.0 eV, cell repeated 1×1×1
Crystal: 54 atoms, lattice volume = 951.777 Å³
The response gave no U.

Mean energy of the shell's filled levels (eV), polymorph S11, and the U at which r²SCAN+U meets HSE06: U in + (HSE06 − at U in) / (at U in + 1 − at U in)
element  measured from                      HSE06  at U in  at U in + 1  U (eV)
Eu       the mean of the filled O p levels  0.55   0.086    -0.621       3.34

Our DFT code, linear response in r²SCAN+U, polymorph S11, in the lowest state of an earlier search, with U in = Eu 3.34 eV, cell repeated 1×1×1
Crystal: 54 atoms, lattice volume = 951.777 Å³
Eu (atom 50 and its equivalents): n₀ = 6.1726, χ₀ = -0.1122 eV⁻¹, χ = -0.0783 eV⁻¹, U = 3.854 eV
Eu (atom 51 and its equivalents): n₀ = 6.1790, χ₀ = -0.1123 eV⁻¹, χ = -0.0782 eV⁻¹, U = 3.883 eV
Eu (atom 52 and its equivalents): n₀ = 6.1790, χ₀ = -0.1123 eV⁻¹, χ = -0.0781 eV⁻¹, U = 3.883 eV
Eu (atom 53 and its equivalents): n₀ = 6.1726, χ₀ = -0.1122 eV⁻¹, χ = -0.0783 eV⁻¹, U = 3.854 eV

Our DFT code, linear response in r²SCAN+U, polymorph S11, in the lowest state of the search below, with U in = Eu 3.87 eV, cell repeated 1×1×1
Crystal: 54 atoms, lattice volume = 951.777 Å³
Eu (atom 50 and its equivalents): n₀ = 6.1551, χ₀ = -0.0967 eV⁻¹, χ = -0.0714 eV⁻¹, U = 3.649 eV
Eu (atom 51 and its equivalents): n₀ = 6.1614, χ₀ = -0.0975 eV⁻¹, χ = -0.0717 eV⁻¹, U = 3.688 eV

U by element, polymorph S11. The U used comes from the state before the last search, as the mean over that element's sites, and the last column is how far it moves when recalculated in that search's lowest state
element  U used (eV)  from             change (eV)
Eu       3.87         linear response  -0.2

Occupation-matrix control in r²SCAN+U, polymorph S11, Eu with 6 electrons: 11 of 11 starts converged (its two orbital bases give 11 distinct high-spin fillings), and the lowest 10 are listed
start                                              above lowest (eV an ion)  gap (eV)  moments (μB)
↑ z3 xz2 yz2 z(x2-y2) xyz x(x2-3y2), ↓ none        0.0000                    1.58      Eu |m| 5.89 to 5.90
↑ z3 yz2 z(x2-y2) xyz x(x2-3y2) y(3x2-y2), ↓ none  0.0000                    1.58      Eu |m| 5.89 to 5.90
↑ x3 y3 x(y2-z2) y(z2-x2) z(x2-y2) xyz, ↓ none     0.0001                    1.58      Eu |m| 5.89 to 5.90
↑ z3 xz2 z(x2-y2) xyz x(x2-3y2) y(3x2-y2), ↓ none  0.0019                    1.54      Eu |m| 5.89 to 5.90
↑ z3 xz2 yz2 z(x2-y2) xyz y(3x2-y2), ↓ none        0.0083                    1.33      Eu |m| 5.89 to 5.90
↑ y3 z3 x(y2-z2) y(z2-x2) z(x2-y2) xyz, ↓ none     0.1019                    1.62      Eu |m| 5.89 to 5.92
↑ x3 z3 x(y2-z2) y(z2-x2) z(x2-y2) xyz, ↓ none     0.1903                    0.96      Eu |m| 5.85 to 5.92
↑ x3 y3 z3 y(z2-x2) z(x2-y2) xyz, ↓ none           0.2061                    1.32      Eu |m| 5.84 to 5.86
↑ x3 y3 z3 x(y2-z2) z(x2-y2) xyz, ↓ none           0.2121                    1.29      Eu |m| 5.84 to 5.85
↑ x3 y3 z3 x(y2-z2) y(z2-x2) xyz, ↓ none           0.2158                    1.29      Eu |m| 5.84 to 5.86

Our DFT code, U-ramping in r²SCAN+U, polymorph S11 (some columns)
ramp step   1: up U = 0.0000 eV  F+E_penalty+E_count = -156823.34689563 eV  (n_scf = 62, accepted)
ramp step   2: up U = 0.2500 eV  F+E_penalty+E_count = -156823.16460337 eV  (n_scf = 30, accepted)
ramp step   3: up U = 0.5000 eV  F+E_penalty+E_count = -156822.99257610 eV  (n_scf = 29, accepted)
ramp step   4: up U = 1.0000 eV  F+E_penalty+E_count = -156822.67147039 eV  (n_scf = 35, accepted)
ramp step   5: up U = 1.5000 eV  F+E_penalty+E_count = -156822.37385385 eV  (n_scf = 36, accepted)
ramp step   6: up U = 2.2500 eV  F+E_penalty+E_count = -156821.96302300 eV  (n_scf = 42, accepted)
ramp step   7: up U = 3.0000 eV  F+E_penalty+E_count = -156821.59013675 eV  (n_scf = 47, accepted)
ramp step   8: up U = 3.7500 eV  F+E_penalty+E_count = -156821.25216627 eV  (n_scf = 47, accepted)
ramp step   9: up U = 3.8700 eV  F+E_penalty+E_count = -156821.20114521 eV  (n_scf = 29, accepted)

The routes to the ground state at that U, polymorph S11. Each is named for its start, which the run is free to leave. The fillings tried have the nominal charge's count of electrons, or one within an electron of it. Where none of them beat the state that the search began with, an element's lowest filling is that state's
route                          E (eV)         gap (eV)  moments (μB)
lowest of all                  -156821.20888  1.577     Eu +5.90,+5.89,+5.89,+5.90
each element's lowest filling  -156821.20887  1.575     Eu +5.90,+5.89,+5.89,+5.90
Our code's search              -156821.07358  1.731     Eu +5.92,+5.91,+5.91,+5.92
U-ramping                      -156821.20115  1.538     Eu +5.90,+5.89,+5.89,+5.90

Unlike fillings after relaxation of the cell and atoms in r²SCAN+U+D4, polymorph S11. The spin orders are calculated on filling 1
state      atoms  volume (Å³ an atom)  space group  E (eV)         gap (eV)  moments (μB)
filling 1  54     17.845               P-1          -156825.41258  1.546     Eu +5.91,+5.91,+5.91,+5.91
filling 2  54     17.832               P-1          -156825.37959  1.368     Eu +5.91,+5.90,+5.90,+5.91

The same in HSE06+D4, polymorph S11
state      E (eV)         gap (eV)  moments (μB)
filling 1  -156575.70859  3.034     Eu +5.89,+5.88,+5.89,+5.89
filling 2  -156575.68047  2.826     Eu +5.88,+5.88,+5.88,+5.88

The primitive cell to which the supercells and wavevectors below refer, and its spins, polymorph S11
a =   8.9210   0.0102  -0.0108  (Å; length 8.921)
b =  -0.0418   9.1212   0.0187  (Å; length 9.121)
c =  -0.2838  -0.0931  11.8425  (Å; length 11.846)
element  fractional position   moment (μB)
Eu       0.2499 0.2496 0.9937  +5.91
Eu       0.2492 0.7513 0.9984  +5.91
Eu       0.7513 0.2492 0.0014  +5.91
Eu       0.7507 0.7509 0.0061  +5.91

Collinear spin orders in r²SCAN+U, polymorph S11, with the occupation matrices held (which in tests changed such energies by up to about a third): the lowest 14 of 32, each against parallel spins in its own supercell (rows of the matrix on the primitive cell)
supercell    spins     above parallel (meV a primitive cell)  gap (eV)
100/010/002  uuuudddd  -11.415                                1.69
100/010/001  uudd      -11.415                                1.69
100/011/002  ududdudu  -10.157                                1.75
100/011/002  uuuudddd  -10.066                                1.76
100/020/001  udduduud  -9.788                                 1.76
100/010/002  ududdudu  -7.854                                 1.74
100/010/001  uddu      -7.853                                 1.74
200/010/001  uuuudddd  -6.968                                 1.67
200/010/001  uudddduu  -6.716                                 1.65
101/010/002  uudddduu  -6.193                                 1.66
101/010/002  uuuudddd  -5.970                                 1.65
101/011/002  udduduud  -4.991                                 1.75
110/020/001  ududdudu  -4.990                                 1.75
101/011/002  uuuudddd  -4.781                                 1.73

The order that is called the lowest from here on, polymorph S11
uudd in 100/010/001
It lies 0.000 meV a primitive cell above uuuudddd in 100/010/002, and is taken because a near-tie goes to the earlier supercell in a fixed list, and to parallel spins.

Heisenberg fit, E = −Σ J s·s′ over pairs of unit spins within 12.37 Å, polymorph S11: 32 orders, rms energy 6.068 meV, rms miss of an order that is left out 0.345 meV
pair   distance (Å)  pairs a cell  J (meV)         error (meV)
Eu–Eu  4.45–4.45     2             -1.462          0.021
Eu–Eu  4.47–4.47     2             -1.419          0.021
Eu–Eu  4.55–4.55     2             0.442           0.022
Eu–Eu  4.58–4.58     2             0.446           0.021
Eu–Eu  6.36–6.38     5             -0.014          0.016
Eu–Eu  6.39–6.40     2             0.035           0.028
Eu–Eu  6.42–6.42     1             -0.036          0.043
Eu–Eu  8.92–8.92     4             -0.067          0.010
Eu–Eu  9.12–9.12     4             -0.023          0.009
Eu–Eu  10.00–10.02   6             -0.006          0.009
Eu–Eu  10.05–10.05   2             not determined
Eu–Eu  10.14–10.16   6             -0.001          0.009
Eu–Eu  10.18–10.18   2             not determined
Eu–Eu  11.85–11.85   4             0.011           0.010

Our DFT code, HSE06, polymorph S11, the lowest order, run in supercell 100/010/002
Crystal: 108 atoms, lattice volume = 1927.242 Å³
Magnetization: 0.0000 μB (488.0000 up, 488.0000 down)
Absolute magnetization: 49.2133 μB (∫|ρ↑−ρ↓|, with the PAW one-centre terms)
E sigma→0 (E₀):  -313132.223845 eV

Our DFT code, HSE06, polymorph S11, a rival (uuuudddd in 100/010/002), run in supercell 100/010/002
Crystal: 108 atoms, lattice volume = 1927.242 Å³
Magnetization: 0.0000 μB (488.0000 up, 488.0000 down)
Absolute magnetization: 49.2134 μB (∫|ρ↑−ρ↓|, with the PAW one-centre terms)
E sigma→0 (E₀):  -313132.223845 eV

That rival above the lowest order, polymorph S11. It is the closest among the orders that fit one supercell with the lowest, kept their moments before the hybrid and differ from it in the fitted pairs' alignments. The hybrid's difference is rounded to a hundredth of a meV
functional  meV a primitive cell
r²SCAN+U    -0.000
HSE06       -0.000

Classical Monte Carlo on the fitted couplings, without anisotropy, polymorph S11. Those that aren't determined keep the damped fit's own values. The order parameter m is the root of the spins' share in their strongest wavevector, and the other columns are the largest cell's. χ is from the net moment's mean square with nothing subtracted, so in a cell with a net moment it grows with the cell
T (K)  m, 576 spins  m, 1536 spins  m, 3200 spins  C (k_B a spin)  χ (μB/T a spin)  net moment / saturation  wavevector
1.61   0.878         0.875          0.881          1.18            0.24             0.004                    0 0 0
2      0.846         0.842          0.841          0.97            0.235            0.004                    0 0 0
2.65   0.774         0.781          0.787          1.04            0.244            0.005                    0 0 0
3.51   0.725         0.695          0.704          1.01            0.257            0.006                    0 0 0
4.66   0.558         0.582          0.590          1.20            0.273            0.007                    0 0 0
5.76   0.473         0.387          0.346          1.60            0.272            0.007                    0 0 0
7.64   0.275         0.193          0.144          1.17            0.291            0.009                    0 0 0.25
10     0.205         0.138          0.102          0.90            0.325            0.011                    0 0.1 0
12.5   0.184         0.120          0.088          0.54            0.261            0.011                    0 0.1 0.5

Peaks in that Monte Carlo, polymorph S11
spins  peak of m's variance (K)  maximum of smoothed C (K)  its height (k_B a spin)
576    5.04                      5.76                       1.52
1536   5.67                      6.64                       1.40
3200   5.37                      5.76                       1.53
peak of m's variance for 8 sets of couplings drawn from the fit's errors, each cooled through half as many temperatures, 576 spins (K): 1.54, 0.67, 5.25, 5.72, 4.21, 4.46, 5.0, 4.61
their standard deviation (K): 1.82
m at the lowest temperature (0.317 K), from the smallest cell to the largest: 0.978, 0.977, 0.978
the largest cell's strongest wavevector at the 43 temperatures below the peak: 0 0 0 at 42; 0 0 0.125 at 1
its highest m there: 0.978

The lowest order after its own relaxation in r²SCAN+U+D4, polymorph S11
state         atoms  volume (Å³ an atom)  space group  E (eV)       gap (eV)  moments (μB)
lowest order  54     17.84                P-1          -156825.425  1.678     Eu +5.92,+5.91,-5.91,-5.92



Our DFT code, the run with spin–orbit coupling, polymorph S11. Fully relativistic potentials give this energy a zero of its own.
r²SCAN+U gives a shell that isn't half full too little orbital moment, in an f shell by several times, so its orbital and total moments here are unreliable
Magnetization: |M| = 0.0023 μB,  M = (-0.0011, -0.0021, +0.0000) μB
E sigma→0 (E₀):  -156587.602720 eV
--- Hubbard shell moments (per corrected site; Tr N in electrons; μ in μ_B) ---
  shell 0 (Eu): Tr N=6.1466  μ_S=(+5.9648, -0.0008, -0.0003)  μ_L=(-0.3254, +0.0262, +0.0028)  μ=(+5.6394, +0.0254, +0.0025)
  shell 1 (Eu): Tr N=6.1280  μ_S=(+5.9414, -0.0009, +0.0002)  μ_L=(-0.3686, +0.0093, +0.0009)  μ=(+5.5728, +0.0084, +0.0012)
  shell 2 (Eu): Tr N=6.1481  μ_S=(-5.9654, -0.0007, +0.0000)  μ_L=(+0.3243, +0.0245, +0.0024)  μ=(-5.6411, +0.0238, +0.0024)
  shell 3 (Eu): Tr N=6.1500  μ_S=(-5.9675, +0.0014, +0.0004)  μ_L=(+0.3250, -0.0263, -0.0041)  μ=(-5.6425, -0.0249, -0.0037)

Our DFT code, high-frequency dielectric tensor by linear response in HSE06, polymorph S11, and the hybrid's share of exact exchange
  3.346    0.050   -0.069
  0.050    3.380    0.068
 -0.069    0.068    3.063
3 / trace = 3 / 9.789 = 0.306
Our DFT code warned that the k-mesh looks too coarse for this response.

On the structure relaxed in r2SCAN+EpsX+D4, polymorph S11 (54 atoms, P-1, 17.542 Å³ an atom). The gaps are between the points of a coarse k-mesh, and so are upper limits
method and order                E (eV)         gap (eV)  net moment (μB)  moments (μB)
r2SCAN+EpsX+D4, lowest order    -156796.43356  5.669     0.0              Eu +5.90,+5.89,-5.89,-5.90
r2SCAN+EpsX+D4, parallel spins  -156796.43025  5.628     24.0             Eu +5.90,+5.89,+5.89,+5.90
HSE06+D4, lowest order          -156575.75626  3.312     0.0              Eu +5.88,+5.87,-5.87,-5.88

The lowest order's own cell after that relaxation, and its moments over 0.3 μB, polymorph S11
a =   8.8610   0.0278   0.0239  (Å; length 8.861)
b =  -0.0234   9.0969   0.0306  (Å; length 9.097)
c =  -0.2361  -0.0775  11.7508  (Å; length 11.753)
element  fractional position   moment (μB)
Eu       0.2536 0.2491 0.9780  +5.90
Eu       0.2479 0.7506 0.0001  +5.89
Eu       0.7526 0.2498 0.9997  -5.89
Eu       0.7470 0.7513 0.0218  -5.90

### Limits

An order is the lowest only among the collinear ones that were tried, and on the one state of the open shells that they started from. Any temperature is for classical spins with fitted couplings. For an open f shell that isn't half filled, those leave out the shell's large anisotropy, and the temperature is no prediction.

## Charges and bonding of Ba5Eu2Se4O16 in polymorph S11

It is one ordered structure, in space group P-1.

Bader's analysis divides space at the surfaces across which the electron density has no gradient, so that each nucleus has a basin. The basins were found in the density of all electrons, rebuilt from the projector-augmented waves, with the weights of Yu and Trinkle in critic2. The smooth valence density was then added up in them, since a grid can't resolve the cusps at the nuclei.

The cell has 54 atoms, and these vectors in Å, which fix the axes x, y and z and all fractional coordinates: a₁ = (8.9020, 0.0160, -0.0265); a₂ = (-0.0358, 9.0647, 0.0374); a₃ = (-0.3043, -0.0684, 11.7954). The density is that of r²SCAN+rVV10 in VASP at 600 eV, on a 2×2×2 mesh of k-points, and is tabulated on a grid of 128×144×180 points. A Hubbard U − J of 6.7 eV on the f shell of Eu is added, as calculated in VASP for this composition, chosen within the range tried to match HSE06's gap, and the structure is kept as it was relaxed, without a U and with the relaxation's own spins. The spins are in the lowest collinear order that was found for a cell of 54 atoms, with opposed sublattices.

```
       N       E                     dE             d eps       ncg     rms          rms(c)
DAV:   1     0.742561593614E+04    0.74256E+04   -0.17744E+05  8576   0.192E+03
DAV:   2     0.128358241049E+04   -0.61420E+04   -0.58880E+04 11496   0.788E+02
DAV:   3    -0.615464282990E+03   -0.18990E+04   -0.17219E+04 13928   0.394E+02
DAV:   4    -0.979551493002E+03   -0.36409E+03   -0.35367E+03 15200   0.202E+02
DAV:   5    -0.100160958221E+04   -0.22058E+02   -0.21792E+02 15704   0.640E+01
DAV:   6    -0.100291687204E+04   -0.13073E+01   -0.12996E+01 16104   0.146E+01    0.101E+02
DAV:   7    -0.853246435241E+03    0.14967E+03   -0.79383E+01 14008   0.305E+01    0.878E+01
DAV:   8    -0.843446233488E+03    0.98002E+01   -0.48790E+01 15856   0.330E+01    0.759E+01
DAV:   9    -0.843219920835E+03    0.22631E+00   -0.20939E+01 15776   0.181E+01    0.495E+01
DAV:  10    -0.845244594241E+03   -0.20247E+01   -0.63837E+00 16240   0.137E+01    0.455E+01
DAV:  11    -0.847192543522E+03   -0.19479E+01   -0.22385E+00 14376   0.118E+01    0.345E+01
DAV:  12    -0.847528866979E+03   -0.33632E+00   -0.24834E+00 13000   0.202E+01    0.239E+01
DAV:  13    -0.847724780213E+03   -0.19591E+00   -0.24965E+00 15200   0.113E+01    0.331E+01
DAV:  14    -0.847656319826E+03    0.68460E-01   -0.75472E-01 13488   0.436E+00    0.429E+01
DAV:  15    -0.848024229889E+03   -0.36791E+00   -0.52787E-01 13088   0.627E+00    0.286E+01
DAV:  16    -0.848158536251E+03   -0.13431E+00   -0.30394E-01 16232   0.193E+00    0.281E+01
DAV:  17    -0.848220945120E+03   -0.62409E-01   -0.82954E-02 16384   0.160E+00    0.180E+01
DAV:  18    -0.848229994163E+03   -0.90490E-02   -0.62720E-02 13520   0.168E+00    0.160E+01
DAV:  19    -0.848247752302E+03   -0.17758E-01   -0.23854E-02 16104   0.720E-01    0.131E+01
DAV:  20    -0.848249506986E+03   -0.17547E-02   -0.10625E-02 16088   0.352E-01    0.135E+01
DAV:  21    -0.848256235142E+03   -0.67282E-02   -0.11555E-02 15256   0.830E-01    0.114E+01
DAV:  22    -0.848270725928E+03   -0.14491E-01   -0.36337E-02 15528   0.159E+00    0.987E+00
DAV:  23    -0.848285962329E+03   -0.15236E-01   -0.37185E-02 15768   0.136E+00    0.102E+01
DAV:  24    -0.848290324084E+03   -0.43618E-02   -0.13103E-02 15776   0.527E-01    0.103E+01
DAV:  25    -0.848294926759E+03   -0.46027E-02   -0.41509E-03 16744   0.365E-01    0.924E+00
DAV:  26    -0.848300218422E+03   -0.52917E-02   -0.40688E-03 15192   0.573E-01    0.859E+00
DAV:  27    -0.848300761593E+03   -0.54317E-03   -0.20020E-03 15808   0.134E-01    0.802E+00
DAV:  28    -0.848300817228E+03   -0.55635E-04   -0.60149E-04 14112   0.787E-02    0.810E+00
DAV:  29    -0.848300996998E+03   -0.17977E-03   -0.31742E-04 12288   0.655E-02    0.800E+00
DAV:  30    -0.848301159368E+03   -0.16237E-03   -0.15234E-04  9840   0.448E-02    0.798E+00
DAV:  31    -0.848301829693E+03   -0.67032E-03   -0.95399E-05  9144   0.624E-02    0.776E+00
DAV:  32    -0.848303800882E+03   -0.19712E-02   -0.35630E-04 11760   0.178E-01    0.707E+00
DAV:  33    -0.848306587898E+03   -0.27870E-02   -0.10344E-03 14424   0.291E-01    0.582E+00
DAV:  34    -0.848306922639E+03   -0.33474E-03   -0.45502E-04 13376   0.680E-02    0.558E+00
DAV:  35    -0.848306399600E+03    0.52304E-03   -0.10983E-04  9952   0.100E-01    0.591E+00
DAV:  36    -0.848303973791E+03    0.24258E-02   -0.47038E-04 13200   0.198E-01    0.713E+00
DAV:  37    -0.848305422555E+03   -0.14488E-02   -0.18182E-04 11168   0.136E-01    0.650E+00
DAV:  38    -0.848308730257E+03   -0.33077E-02   -0.81851E-04 13448   0.273E-01    0.507E+00
DAV:  39    -0.848313110688E+03   -0.43804E-02   -0.17799E-03 15792   0.392E-01    0.332E+00
DAV:  40    -0.848316426486E+03   -0.33158E-02   -0.19223E-03 13776   0.304E-01    0.242E+00
DAV:  41    -0.848320405370E+03   -0.39789E-02   -0.13570E-03 13544   0.365E-01    0.184E+00
DAV:  42    -0.848325345328E+03   -0.49400E-02   -0.26299E-03 15216   0.505E-01    0.143E+00
DAV:  43    -0.848328062283E+03   -0.27170E-02   -0.24057E-03 15856   0.298E-01    0.219E+00
DAV:  44    -0.848330267351E+03   -0.22051E-02   -0.53910E-04 12248   0.227E-01    0.294E+00
DAV:  45    -0.848332578800E+03   -0.23114E-02   -0.73442E-04 14064   0.229E-01    0.339E+00
DAV:  46    -0.848336301345E+03   -0.37225E-02   -0.13786E-03 12280   0.376E-01    0.319E+00
DAV:  47    -0.848340798194E+03   -0.44968E-02   -0.28436E-03 15232   0.476E-01    0.206E+00
DAV:  48    -0.848343605144E+03   -0.28070E-02   -0.15391E-03 13408   0.292E-01    0.174E+00
DAV:  49    -0.848344410875E+03   -0.80573E-03   -0.38375E-04 11360   0.103E-01    0.163E+00
DAV:  50    -0.848343065279E+03    0.13456E-02   -0.18882E-04  9816   0.158E-01    0.178E+00
DAV:  51    -0.848344479094E+03   -0.14138E-02   -0.16531E-04  9368   0.156E-01    0.176E+00
DAV:  52    -0.848349444794E+03   -0.49657E-02   -0.22119E-03 13208   0.501E-01    0.928E-01
DAV:  53    -0.848351057290E+03   -0.16125E-02   -0.76275E-04 13152   0.162E-01    0.883E-01
DAV:  54    -0.848354227880E+03   -0.31706E-02   -0.84514E-04 11640   0.289E-01    0.837E-01
DAV:  55    -0.848354394004E+03   -0.16612E-03   -0.36100E-04 10528   0.535E-02    0.872E-01
DAV:  56    -0.848354290425E+03    0.10358E-03   -0.24726E-05  7096   0.522E-02    0.622E-01
DAV:  57    -0.848352643959E+03    0.16465E-02   -0.28999E-04 10696   0.166E-01    0.321E-01
DAV:  58    -0.848351449195E+03    0.11948E-02   -0.17694E-04 10280   0.116E-01    0.397E-01
DAV:  59    -0.848351183636E+03    0.26556E-03   -0.79257E-05  8528   0.348E-02    0.406E-01
DAV:  60    -0.848349449394E+03    0.17342E-02   -0.25581E-04 10024   0.152E-01    0.428E-01
DAV:  61    -0.848343966081E+03    0.54833E-02   -0.25118E-03 13296   0.488E-01    0.665E-01
DAV:  62    -0.848345864203E+03   -0.18981E-02   -0.44571E-04 12280   0.199E-01    0.577E-01
DAV:  63    -0.848345890116E+03   -0.25913E-04   -0.72027E-05  8248   0.270E-02    0.590E-01
DAV:  64    -0.848345620503E+03    0.26961E-03   -0.75415E-06  5816   0.326E-02    0.622E-01
DAV:  65    -0.848345569056E+03    0.51447E-04   -0.13994E-05  5928   0.239E-02    0.614E-01
DAV:  66    -0.848344022358E+03    0.15467E-02   -0.22643E-04  9800   0.156E-01    0.595E-01
DAV:  67    -0.848344014879E+03    0.74789E-05   -0.47164E-05  8328   0.340E-02
   1 F= -.84834401E+03 E0= -.84834401E+03  d E =-.225678E-18  mag=     0.0000
```

This is critic2's table, with the atoms in order of atomic number. Volumes are in bohr³, each of 0.14818 Å³. The last column has the valence electrons in each basin, and the columns cp, ncp and mult, which label the sites, aren't used. Nor are Pop and Lap, the sums of the whole density and its Laplacian, which the cusps spoil.

```
* Integrated atomic properties
# Integrable properties 1 to 4
# Id   cp   ncp   Name  Z   mult     Volume            Pop             Lap          electrons
  1    1    1      O    8   --   1.07446152E+02  9.45105075E+00 -6.81422517E+00  7.43194408E+00
  2    2    2      O    8   --   1.09555416E+02  9.37914915E+00 -5.39138463E+00  7.43302857E+00
  3    3    1      O    8   --   1.07445690E+02  9.45106883E+00 -6.81414805E+00  7.43193843E+00
  4    4    2      O    8   --   1.09555891E+02  9.37913462E+00 -5.39117956E+00  7.43303551E+00
  5    5    3      O    8   --   1.19504876E+02  9.27706388E+00 -7.62437016E+00  7.19920413E+00
  6    6    3      O    8   --   1.19504857E+02  9.27706002E+00 -7.62480375E+00  7.19920366E+00
  7    7    4      O    8   --   9.35346148E+01  9.49712916E+00  2.25504162E-01  7.22680750E+00
  8    8    4      O    8   --   9.35347501E+01  9.49713281E+00  2.25556637E-01  7.22680552E+00
  9    9    5      O    8   --   9.58615579E+01  9.31881160E+00 -1.20202059E+00  7.22512858E+00
  10   10   5      O    8   --   9.58610962E+01  9.31884766E+00 -1.20197812E+00  7.22513118E+00
  11   11   6      O    8   --   9.37802598E+01  9.23638437E+00  2.26745281E-01  7.22209896E+00
  12   12   6      O    8   --   9.37802670E+01  9.23637387E+00  2.26746546E-01  7.22209987E+00
  13   13   7      O    8   --   1.26563845E+02  9.18679523E+00 -1.49298158E+00  7.17541397E+00
  14   14   8      O    8   --   9.82058541E+01  9.22074917E+00 -5.44677063E-02  7.20321783E+00
  15   15   9      O    8   --   1.20798277E+02  9.25329772E+00 -2.10031814E-01  7.18149347E+00
  16   16   10     O    8   --   1.18573077E+02  9.24004055E+00 -8.11512149E+00  7.19813432E+00
  17   17   8      O    8   --   9.82059929E+01  9.22074328E+00 -5.42674672E-02  7.20321757E+00
  18   18   7      O    8   --   1.26564081E+02  9.18679293E+00 -1.49248513E+00  7.17541403E+00
  19   19   10     O    8   --   1.18573130E+02  9.24004071E+00 -8.11462443E+00  7.19813348E+00
  20   20   9      O    8   --   1.20798381E+02  9.25329447E+00 -2.09979501E-01  7.18149253E+00
  21   21   11     O    8   --   9.89685918E+01  9.19838458E+00  6.29102772E-01  7.20223931E+00
  22   22   12     O    8   --   9.30190714E+01  9.28259155E+00  3.52685282E-01  7.21920232E+00
  23   23   13     O    8   --   1.24359307E+02  9.25723075E+00 -3.36307280E+00  7.19123791E+00
  24   24   14     O    8   --   1.22906605E+02  9.16540613E+00  8.96111212E-01  7.19090113E+00
  25   25   12     O    8   --   9.30191783E+01  9.28259063E+00  3.52732477E-01  7.21920150E+00
  26   26   11     O    8   --   9.89686496E+01  9.19837698E+00  6.29309381E-01  7.20223795E+00
  27   27   14     O    8   --   1.22906376E+02  9.16540983E+00  8.96427007E-01  7.19090122E+00
  28   28   13     O    8   --   1.24359154E+02  9.25722873E+00 -3.36033624E+00  7.19123682E+00
  29   29   15     O    8   --   1.08778438E+02  9.42750659E+00 -3.22479348E+00  7.42015663E+00
  30   30   16     O    8   --   1.01137124E+02  9.35024472E+00 -5.60357063E+00  7.40143054E+00
  31   31   16     O    8   --   1.01136915E+02  9.35025596E+00 -5.60311718E+00  7.40143420E+00
  32   32   15     O    8   --   1.08778029E+02  9.42752201E+00 -3.22435242E+00  7.42015616E+00
  33   33   17     Se   34  --   1.22262258E+02  3.14035393E+01 -1.22967843E-01  4.02233975E+00
  34   34   17     Se   34  --   1.22262545E+02  3.14035531E+01 -1.22924691E-01  4.02234428E+00
  35   35   18     Se   34  --   1.08148459E+02  3.08293384E+01  8.58544089E-02  4.03529150E+00
  36   36   18     Se   34  --   1.08148440E+02  3.08293301E+01  8.58646640E-02  4.03529045E+00
  37   37   19     Se   34  --   1.13028943E+02  3.06958244E+01  4.94290748E-01  4.03434847E+00
  38   38   19     Se   34  --   1.13028898E+02  3.06958229E+01  4.94289529E-01  4.03434750E+00
  39   39   20     Se   34  --   1.17562023E+02  3.19863408E+01 -8.16466058E-01  4.02139404E+00
  40   40   20     Se   34  --   1.17561911E+02  3.19863414E+01 -8.16467070E-01  4.02139238E+00
  41   41   21     Ba   56  --   1.67546593E+02  5.66879928E+01  1.83899587E+00  8.39567270E+00
  42   42   22     Ba   56  --   1.59527281E+02  5.31639612E+01 -1.71713795E+01  8.40926147E+00
  43   43   23     Ba   56  --   1.66981014E+02  5.17123032E+01 -4.42533685E-01  8.39999735E+00
  44   44   24     Ba   56  --   1.59467567E+02  5.26348621E+01 -1.74610710E+01  8.40573526E+00
  45   45   25     Ba   56  --   1.63819667E+02  6.53421341E+02  6.02908336E+01  8.36117874E+00
  46   46   26     Ba   56  --   1.62476463E+02  6.53423849E+02  4.94204502E+01  8.36366050E+00
  47   47   24     Ba   56  --   1.59467563E+02  5.26348599E+01 -1.74611264E+01  8.40573597E+00
  48   48   23     Ba   56  --   1.66980898E+02  5.17123069E+01 -4.42553438E-01  8.39999662E+00
  49   49   22     Ba   56  --   1.59527374E+02  5.31639592E+01 -1.71716231E+01  8.40926242E+00
  50   50   21     Ba   56  --   1.67546590E+02  5.66879959E+01  1.83906255E+00  8.39567292E+00
  51   51   27     Eu   63  --   1.00676560E+02  9.15804776E+01  1.33707685E+01  1.48912341E+01
  52   52   28     Eu   63  --   1.00114505E+02  6.15283217E+01  6.13209610E+00  1.49006626E+01
  53   53   28     Eu   63  --   1.00114491E+02  6.15283375E+01  6.13152496E+00  1.49006601E+01
  54   54   27     Eu   63  --   1.00676708E+02  9.15804899E+01  1.33714729E+01  1.48912385E+01
------------------------------------------------------------------------------------------------
  Sum                            6.42291226E+03  2.58877486E+03  7.76356757E-11  4.07999997E+02
```

critic2 took 15.7 s, reading the grids included, with 16 threads (AMD EPYC).

The basins hold 408.000 of the cell's 408 valence electrons, and fill 951.78 of its 951.78 Å³. An atom's charge is the valence count that the calculation gives it, less the electrons N in its basin. Its radius is that of a sphere of the basin's volume.

The moments are sums of VASP's spin density in soft-edged spheres round the atoms, as large as can be without overlapping (radii Eu 1.01 Å). They miss the spin between the spheres, so they can lie below VASP's projected moments.

| Site | Atoms | Fractional position | Valence | N | Charge (e) | Volume (Å³) | Radius (Å) | Moment in a sphere (μB) |
| --- | --- | --- | --- | --- | --- | --- | --- | --- |
| Ba1 | 2 | 0.477 0.507 0.174 | 10 | 8.396 | +1.604 | 24.83 | 1.81 | 0.00, 0.00 |
| Ba2 | 2 | 0.993 0.997 0.832 | 10 | 8.409 | +1.591 | 23.64 | 1.78 | 0.00, 0.00 |
| Ba3 | 2 | 0.496 0.025 0.174 | 10 | 8.400 | +1.600 | 24.74 | 1.81 | 0.00, 0.00 |
| Ba4 | 2 | 0.993 0.503 0.832 | 10 | 8.406 | +1.594 | 23.63 | 1.78 | 0.00, 0.00 |
| Ba5 | 1 | 0.000 0.000 0.500 | 10 | 8.361 | +1.639 | 24.28 | 1.80 | 0.00 |
| Ba6 | 1 | 0.000 0.500 0.500 | 10 | 8.364 | +1.636 | 24.08 | 1.79 | 0.00 |
| Eu1 | 2 | 0.250 0.250 0.995 | 17 | 14.891 | +2.109 | 14.92 | 1.53 | +5.91, -5.91 |
| Eu2 | 2 | 0.249 0.751 0.998 | 17 | 14.901 | +2.099 | 14.84 | 1.52 | +5.91, -5.91 |
| Se1 | 2 | 0.252 0.772 0.343 | 6 | 4.022 | +1.978 | 18.12 | 1.63 | 0.00, 0.00 |
| Se2 | 2 | 0.741 0.275 0.332 | 6 | 4.035 | +1.965 | 16.03 | 1.56 | 0.00, 0.00 |
| Se3 | 2 | 0.744 0.772 0.325 | 6 | 4.034 | +1.966 | 16.75 | 1.59 | 0.00, 0.00 |
| Se4 | 2 | 0.248 0.269 0.345 | 6 | 4.021 | +1.979 | 17.42 | 1.61 | 0.00, 0.00 |
| O1 | 2 | 0.790 0.504 0.995 | 6 | 7.432 | -1.432 | 15.92 | 1.56 | +0.03, -0.03 |
| O2 | 2 | 0.292 0.004 0.998 | 6 | 7.433 | -1.433 | 16.23 | 1.57 | -0.04, +0.04 |
| O3 | 2 | 0.220 0.043 0.667 | 6 | 7.199 | -1.199 | 17.71 | 1.62 | 0.00, 0.00 |
| O4 | 2 | 0.750 0.764 0.800 | 6 | 7.227 | -1.227 | 13.86 | 1.49 | 0.00, 0.00 |
| O5 | 2 | 0.757 0.273 0.800 | 6 | 7.225 | -1.225 | 14.21 | 1.50 | +0.01, -0.01 |
| O6 | 2 | 0.196 0.768 0.801 | 6 | 7.222 | -1.222 | 13.90 | 1.49 | -0.01, +0.01 |
| O7 | 2 | 0.554 0.268 0.304 | 6 | 7.175 | -1.175 | 18.75 | 1.65 | 0.00, 0.00 |
| O8 | 2 | 0.938 0.762 0.630 | 6 | 7.203 | -1.203 | 14.55 | 1.51 | 0.00, 0.00 |
| O9 | 2 | 0.563 0.766 0.279 | 6 | 7.181 | -1.181 | 17.90 | 1.62 | 0.00, 0.00 |
| O10 | 2 | 0.779 0.459 0.333 | 6 | 7.198 | -1.198 | 17.57 | 1.61 | 0.00, 0.00 |
| O11 | 2 | 0.930 0.259 0.620 | 6 | 7.202 | -1.202 | 14.67 | 1.52 | 0.00, 0.00 |
| O12 | 2 | 0.829 0.736 0.199 | 6 | 7.219 | -1.219 | 13.78 | 1.49 | +0.01, -0.01 |
| O13 | 2 | 0.752 0.042 0.666 | 6 | 7.191 | -1.191 | 18.43 | 1.64 | 0.00, 0.00 |
| O14 | 2 | 0.244 0.457 0.342 | 6 | 7.191 | -1.191 | 18.21 | 1.63 | 0.00, 0.00 |
| O15 | 2 | 0.495 0.708 0.989 | 6 | 7.420 | -1.420 | 16.12 | 1.57 | -0.01, +0.01 |
| O16 | 2 | 0.003 0.794 0.997 | 6 | 7.401 | -1.401 | 14.99 | 1.53 | -0.01, +0.01 |

For an error bar the charges were found again in r²SCAN+U with lighter settings: 500 eV, a 1×1×1 mesh, a grid of 108×108×144 points and no rVV10.

```
* Integrated atomic properties
# Integrable properties 1 to 4
# Id   cp   ncp   Name  Z   mult     Volume            Pop             Lap          electrons
  1    1    1      O    8   --   1.07284294E+02  9.34864229E+00 -3.84436895E+00  7.43398734E+00
  2    2    2      O    8   --   1.09456901E+02  9.32036550E+00  1.62530209E+00  7.43554662E+00
  3    3    1      O    8   --   1.07284294E+02  9.34864229E+00 -3.84436896E+00  7.43398734E+00
  4    4    2      O    8   --   1.09456901E+02  9.32036550E+00  1.62530209E+00  7.43554662E+00
  5    5    3      O    8   --   1.18841384E+02  9.21104693E+00 -2.55364377E+01  7.19719935E+00
  6    6    3      O    8   --   1.18841384E+02  9.21104693E+00 -2.55364377E+01  7.19719935E+00
  7    7    4      O    8   --   9.35133319E+01  9.20670474E+00  7.04571409E-01  7.22475030E+00
  8    8    4      O    8   --   9.35133319E+01  9.20670474E+00  7.04571409E-01  7.22475030E+00
  9    9    5      O    8   --   9.58655596E+01  9.19942586E+00 -1.71927394E+00  7.22444400E+00
  10   10   5      O    8   --   9.58655596E+01  9.19942586E+00 -1.71927394E+00  7.22444400E+00
  11   11   6      O    8   --   9.38453359E+01  9.26443359E+00  6.42340424E-02  7.22115925E+00
  12   12   6      O    8   --   9.38453359E+01  9.26443359E+00  6.42340425E-02  7.22115925E+00
  13   13   7      O    8   --   1.28186997E+02  9.35314962E+00 -1.90014323E+00  7.18064562E+00
  14   14   8      O    8   --   9.83713780E+01  9.14235244E+00  2.02322647E+00  7.20777386E+00
  15   15   9      O    8   --   1.22209776E+02  9.20578581E+00 -5.14442063E-02  7.18596078E+00
  16   16   10     O    8   --   1.17809954E+02  9.22081874E+00 -2.71587286E+01  7.19553718E+00
  17   17   8      O    8   --   9.83713780E+01  9.14235244E+00  2.02322648E+00  7.20777386E+00
  18   18   7      O    8   --   1.28186997E+02  9.35314962E+00 -1.90014324E+00  7.18064562E+00
  19   19   10     O    8   --   1.17809954E+02  9.22081874E+00 -2.71587285E+01  7.19553718E+00
  20   20   9      O    8   --   1.22209776E+02  9.20578581E+00 -5.14442056E-02  7.18596078E+00
  21   21   11     O    8   --   9.91257981E+01  9.20584924E+00 -2.68013672E+00  7.20473794E+00
  22   22   12     O    8   --   9.29642708E+01  9.10342907E+00 -5.90210543E-01  7.21736319E+00
  23   23   13     O    8   --   1.23651986E+02  9.16674029E+00 -6.54213003E+00  7.18658866E+00
  24   24   14     O    8   --   1.22340634E+02  9.13157983E+00  1.64619235E+00  7.18687424E+00
  25   25   12     O    8   --   9.29642708E+01  9.10342907E+00 -5.90210543E-01  7.21736319E+00
  26   26   11     O    8   --   9.91257981E+01  9.20584924E+00 -2.68013671E+00  7.20473794E+00
  27   27   14     O    8   --   1.22340634E+02  9.13157983E+00  1.64619242E+00  7.18687424E+00
  28   28   13     O    8   --   1.23651986E+02  9.16674029E+00 -6.54213004E+00  7.18658866E+00
  29   29   15     O    8   --   1.09069597E+02  9.31026580E+00  1.04681593E+00  7.42994373E+00
  30   30   16     O    8   --   1.01556423E+02  9.32316844E+00 -1.63997208E+00  7.41241401E+00
  31   31   16     O    8   --   1.01556423E+02  9.32316844E+00 -1.63997208E+00  7.41241401E+00
  32   32   15     O    8   --   1.09069597E+02  9.31026580E+00  1.04681593E+00  7.42994373E+00
  33   33   17     Se   34  --   1.22337577E+02  3.04192479E+01 -8.07961323E-01  4.02739909E+00
  34   34   17     Se   34  --   1.22337577E+02  3.04192479E+01 -8.07961323E-01  4.02739909E+00
  35   35   18     Se   34  --   1.07796593E+02  3.11247455E+01  1.49710813E+00  4.03484975E+00
  36   36   18     Se   34  --   1.07796593E+02  3.11247455E+01  1.49710813E+00  4.03484975E+00
  37   37   19     Se   34  --   1.12675913E+02  3.03566688E+01  1.83971817E-02  4.03425130E+00
  38   38   19     Se   34  --   1.12675913E+02  3.03566688E+01  1.83971816E-02  4.03425130E+00
  39   39   20     Se   34  --   1.17529874E+02  3.07771569E+01  9.00774233E-02  4.02488049E+00
  40   40   20     Se   34  --   1.17529874E+02  3.07771569E+01  9.00774228E-02  4.02488049E+00
  41   41   21     Ba   56  --   1.67534598E+02  5.21167378E+01 -1.10981698E+00  8.39455022E+00
  42   42   22     Ba   56  --   1.59534465E+02  5.27048474E+01 -2.47580434E+01  8.40921720E+00
  43   43   23     Ba   56  --   1.67024351E+02  5.22744991E+01 -2.64745060E+00  8.39874837E+00
  44   44   24     Ba   56  --   1.59567787E+02  5.16016648E+01 -2.42323252E+01  8.40569801E+00
  45   45   25     Ba   56  --   1.63749154E+02  1.24248112E+03  1.24458493E+02  8.35976428E+00
  46   46   26     Ba   56  --   1.62465811E+02  1.24248415E+03  1.18764499E+02  8.36275374E+00
  47   47   24     Ba   56  --   1.59567787E+02  5.16016648E+01 -2.42323253E+01  8.40569801E+00
  48   48   23     Ba   56  --   1.67024351E+02  5.22744991E+01 -2.64745060E+00  8.39874837E+00
  49   49   22     Ba   56  --   1.59534465E+02  5.27048474E+01 -2.47580447E+01  8.40921720E+00
  50   50   21     Ba   56  --   1.67534598E+02  5.21167378E+01 -1.10981698E+00  8.39455022E+00
  51   51   27     Eu   63  --   1.00447550E+02  6.42518223E+01 -2.92085491E+00  1.48789482E+01
  52   52   28     Eu   63  --   9.98063146E+01  6.68637010E+01 -2.18812188E+00  1.48852657E+01
  53   53   28     Eu   63  --   9.98063146E+01  6.68637010E+01 -2.18812188E+00  1.48852657E+01
  54   54   27     Eu   63  --   1.00447550E+02  6.42518223E+01 -2.92085491E+00  1.48789482E+01
------------------------------------------------------------------------------------------------
  Sum                            6.42291226E+03  3.70537496E+03 -1.02600239E-09  4.07999987E+02
```

critic2 took 5.0 s, reading the grids included, with 16 threads (AMD EPYC).

The error bar is the size of the change in each element's mean. It covers the settings, but neither the functional nor the choice of how to divide space.

| Element | First run (e) | Lighter settings (e) | ± |
| --- | --- | --- | --- |
| Ba | +1.605 | +1.606 | 0.001 |
| Eu | +2.104 | +2.118 | 0.014 |
| Se | +1.972 | +1.970 | 0.002 |
| O | -1.258 | -1.259 | 0.001 |

Hirshfeld's rule divides space otherwise. It shares the density at each point among the atoms in proportion to their free, neutral densities, and usually gives smaller charges. Here it was applied to the smooth valence density of the first run.

```
* Integrated atomic properties
# Integrable properties 1 to 4
# Id   cp   ncp   Name  Z   mult     Volume            Pop             Lap          electrons
  1    1    1      O    8   --   6.01801609E+01  8.48593719E+00 -2.61140911E+00  6.46722829E+00
  2    2    2      O    8   --   6.08673814E+01  8.41050664E+00 -2.59802470E+00  6.46484283E+00
  3    3    1      O    8   --   6.01801609E+01  8.48596577E+00 -2.61142337E+00  6.46722086E+00
  4    4    2      O    8   --   6.08673814E+01  8.41048172E+00 -2.59801589E+00  6.46484896E+00
  5    5    3      O    8   --   6.70105239E+01  8.38619112E+00 -2.33247716E+00  6.29297466E+00
  6    6    3      O    8   --   6.70105239E+01  8.38618770E+00 -2.33247444E+00  6.29297527E+00
  7    7    4      O    8   --   5.70689630E+01  8.53326209E+00 -2.63295859E+00  6.24967148E+00
  8    8    4      O    8   --   5.70689630E+01  8.53326544E+00 -2.63296407E+00  6.24966903E+00
  9    9    5      O    8   --   5.76430034E+01  8.36092330E+00 -2.59045459E+00  6.25370896E+00
  10   10   5      O    8   --   5.76430034E+01  8.36096780E+00 -2.59047678E+00  6.25370364E+00
  11   11   6      O    8   --   5.69141030E+01  8.28568312E+00 -2.56191342E+00  6.25770673E+00
  12   12   6      O    8   --   5.69141030E+01  8.28567172E+00 -2.56190623E+00  6.25771042E+00
  13   13   7      O    8   --   7.01026193E+01  8.32622886E+00 -2.26967011E+00  6.29817781E+00
  14   14   8      O    8   --   6.12325243E+01  8.31511982E+00 -2.40276998E+00  6.28278341E+00
  15   15   9      O    8   --   6.79537209E+01  8.38110932E+00 -2.30765294E+00  6.29313096E+00
  16   16   10     O    8   --   6.70520495E+01  8.35058784E+00 -2.32294813E+00  6.29315280E+00
  17   17   8      O    8   --   6.12325243E+01  8.31511127E+00 -2.40276704E+00  6.28278424E+00
  18   18   7      O    8   --   7.01026193E+01  8.32622486E+00 -2.26966948E+00  6.29817775E+00
  19   19   10     O    8   --   6.70520495E+01  8.35058712E+00 -2.32294833E+00  6.29315227E+00
  20   20   9      O    8   --   6.79537209E+01  8.38110434E+00 -2.30765103E+00  6.29313096E+00
  21   21   11     O    8   --   6.17035090E+01  8.29960855E+00 -2.37394764E+00  6.28848344E+00
  22   22   12     O    8   --   5.67587783E+01  8.34094982E+00 -2.54289476E+00  6.26376217E+00
  23   23   13     O    8   --   6.84169446E+01  8.36867608E+00 -2.31376659E+00  6.28685083E+00
  24   24   14     O    8   --   6.83710391E+01  8.27751899E+00 -2.29939846E+00  6.28724308E+00
  25   25   12     O    8   --   5.67587783E+01  8.34094907E+00 -2.54289584E+00  6.26376161E+00
  26   26   11     O    8   --   6.17035090E+01  8.29960064E+00 -2.37394468E+00  6.28848284E+00
  27   27   14     O    8   --   6.83710391E+01  8.27752409E+00 -2.29939966E+00  6.28724270E+00
  28   28   13     O    8   --   6.84169446E+01  8.36867597E+00 -2.31376567E+00  6.28684990E+00
  29   29   15     O    8   --   6.08008459E+01  8.47438960E+00 -2.58249383E+00  6.46773516E+00
  30   30   16     O    8   --   5.89227642E+01  8.41060987E+00 -2.58411389E+00  6.46232812E+00
  31   31   16     O    8   --   5.89227642E+01  8.41062622E+00 -2.58412157E+00  6.46232651E+00
  32   32   15     O    8   --   6.08008459E+01  8.47441340E+00 -2.58250168E+00  6.46773254E+00
  33   33   17     Se   34  --   1.55206250E+02  3.28212945E+01  2.82753038E+00  5.50251332E+00
  34   34   17     Se   34  --   1.55206250E+02  3.28213069E+01  2.82751069E+00  5.50251170E+00
  35   35   18     Se   34  --   1.48522055E+02  3.22347303E+01  2.78654100E+00  5.50480976E+00
  36   36   18     Se   34  --   1.48522055E+02  3.22347229E+01  2.78654440E+00  5.50481116E+00
  37   37   19     Se   34  --   1.51079308E+02  3.20981763E+01  2.78445774E+00  5.50000792E+00
  38   38   19     Se   34  --   1.51079308E+02  3.20981751E+01  2.78445694E+00  5.50000673E+00
  39   39   20     Se   34  --   1.51475916E+02  3.34048078E+01  2.83585182E+00  5.50351524E+00
  40   40   20     Se   34  --   1.51475916E+02  3.34048093E+01  2.83585795E+00  5.50351536E+00
  41   41   21     Ba   56  --   2.64369587E+02  5.78917094E+01  4.07538929E+00  9.59024104E+00
  42   42   22     Ba   56  --   2.23027530E+02  5.43765436E+01  4.27177390E+00  9.61405976E+00
  43   43   23     Ba   56  --   2.64407497E+02  5.29195820E+01  4.09256742E+00  9.59813490E+00
  44   44   24     Ba   56  --   2.23522099E+02  5.38446871E+01  4.25670029E+00  9.60775145E+00
  45   45   25     Ba   56  --   2.80698872E+02  6.54735518E+02  3.97107497E+00  9.65323131E+00
  46   46   26     Ba   56  --   2.78067900E+02  6.54741647E+02  3.98682007E+00  9.65915564E+00
  47   47   24     Ba   56  --   2.23522099E+02  5.38446843E+01  4.25670249E+00  9.60775386E+00
  48   48   23     Ba   56  --   2.64407497E+02  5.29195883E+01  4.09256719E+00  9.59813421E+00
  49   49   22     Ba   56  --   2.23027530E+02  5.43765400E+01  4.27177325E+00  9.61406012E+00
  50   50   21     Ba   56  --   2.64369587E+02  5.78917149E+01  4.07538720E+00  9.59024055E+00
  51   51   27     Eu   63  --   1.74671811E+02  9.30509933E+01  3.63437992E+00  1.63515801E+01
  52   52   28     Eu   63  --   1.74791758E+02  6.29989698E+01  3.78279129E+00  1.63614203E+01
  53   53   28     Eu   63  --   1.74791758E+02  6.29989896E+01  3.78278481E+00  1.63614160E+01
  54   54   27     Eu   63  --   1.74671811E+02  9.30510088E+01  3.63435668E+00  1.63515758E+01
------------------------------------------------------------------------------------------------
  Sum                            6.42291226E+03  2.58877486E+03 -1.31636657E-09  4.07999997E+02
```

critic2 took 29.6 s, reading the grids included, with 16 threads (AMD EPYC).

| Element | Valence | Mean N | Hirshfeld charge (e) | Bader charge (e) |
| --- | --- | --- | --- | --- |
| Ba | 10 | 9.613 | +0.387 | +1.605 |
| Eu | 17 | 16.357 | +0.643 | +2.104 |
| Se | 6 | 5.503 | +0.497 | +1.972 |
| O | 6 | 6.326 | -0.326 | -1.258 |

The nominal charges are oxidation states that were assumed with the composition, and not calculated, so they need not be this structure's. Against them the mean Bader charges are Ba +1.61 for +2 (80%), Eu +2.10 for +3 (70%), Se +1.97 for +4 (49%) and O -1.26 for -2 (63%).

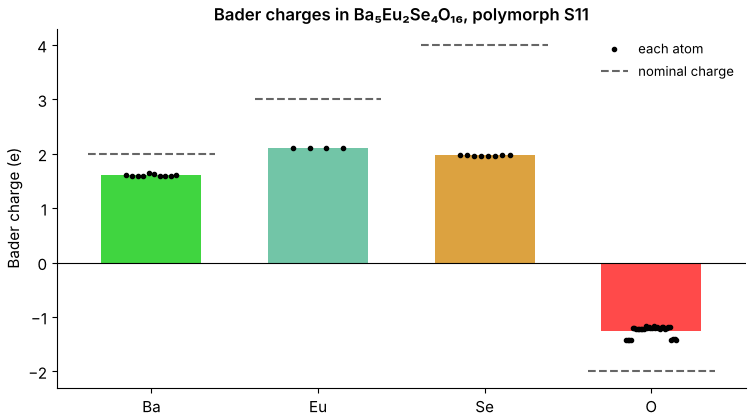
The Bader charge of each atom (dots) and each element's mean (bars), with the assumed nominal charges (dashed).

Neighbours are pairs with no third atom in the sphere that they span, and within 1.2 times either atom's nearest distance, with each distance scaled by the two covalent radii. A contact with under a fifth of the density of the densest one between the same elements is left out, as is one whose line dips twice. Along each pair's straight line the density of all electrons was interpolated, and its least value found. That lies close to the bond critical point of an unbent bond. It is low where closed shells touch, and higher where electrons are shared. Its place divides the distance into two radii.

| Pair | Distance (Å) | In the cell | Least density (e/Å³) | First radius (Å) | Second radius (Å) |
| --- | --- | --- | --- | --- | --- |
| Se2–O7 | 1.688 | 2 | 1.476 | 0.81 | 0.88 |
| Se3–O9 | 1.692 | 2 | 1.467 | 0.81 | 0.88 |
| Se1–O13 | 1.699 | 2 | 1.448 | 0.82 | 0.88 |
| Se4–O14 | 1.699 | 2 | 1.449 | 0.82 | 0.88 |
| Se2–O10 | 1.705 | 2 | 1.429 | 0.82 | 0.89 |
| Se3–O3 | 1.706 | 2 | 1.426 | 0.82 | 0.89 |
| Se1–O11 | 1.712 | 2 | 1.404 | 0.82 | 0.89 |
| Se4–O8 | 1.715 | 2 | 1.397 | 0.82 | 0.89 |
| Se3–O12 | 1.718 | 2 | 1.384 | 0.82 | 0.89 |
| Se2–O6 | 1.723 | 2 | 1.369 | 0.83 | 0.90 |
| Se1–O5 | 1.730 | 2 | 1.345 | 0.83 | 0.90 |
| Se4–O4 | 1.733 | 2 | 1.336 | 0.83 | 0.90 |
| Eu2–O16 | 2.226 | 2 | 0.549 | 1.18 | 1.05 |
| Eu2–O15 | 2.229 | 2 | 0.543 | 1.18 | 1.05 |
| Eu1–O2 | 2.259 | 2 | 0.511 | 1.20 | 1.06 |
| Eu1–O1 | 2.263 | 2 | 0.507 | 1.20 | 1.06 |
| Eu1–O16 | 2.294 | 2 | 0.470 | 1.22 | 1.08 |
| Eu1–O15 | 2.301 | 2 | 0.461 | 1.22 | 1.08 |
| Eu2–O2 | 2.326 | 2 | 0.439 | 1.23 | 1.09 |
| Eu2–O1 | 2.340 | 2 | 0.426 | 1.24 | 1.10 |
| Eu2–O6 | 2.368 | 2 | 0.356 | 1.28 | 1.09 |
| Eu1–O12 | 2.377 | 2 | 0.356 | 1.26 | 1.12 |
| Eu2–O5 | 2.395 | 2 | 0.325 | 1.29 | 1.10 |
| Eu1–O4 | 2.418 | 2 | 0.306 | 1.31 | 1.11 |
| Ba2–O16 | 2.678 | 2 | 0.238 | 1.45 | 1.23 |
| Ba4–O1 | 2.684 | 2 | 0.234 | 1.45 | 1.23 |
| Ba6–O11 | 2.685 | 2 | 0.220 | 1.45 | 1.24 |
| Ba5–O8 | 2.710 | 2 | 0.210 | 1.46 | 1.25 |
| Ba4–O12 | 2.713 | 2 | 0.203 | 1.47 | 1.25 |
| Ba3–O9 | 2.720 | 2 | 0.205 | 1.47 | 1.25 |
| Ba3–O7 | 2.721 | 2 | 0.204 | 1.47 | 1.25 |
| Ba3–O2 | 2.726 | 2 | 0.216 | 1.47 | 1.25 |
| Ba1–O7 | 2.734 | 2 | 0.201 | 1.48 | 1.26 |
| Ba1–O15 | 2.746 | 2 | 0.206 | 1.48 | 1.26 |
| Ba1–O9 | 2.748 | 2 | 0.191 | 1.48 | 1.26 |
| Ba5–O3 | 2.764 | 2 | 0.191 | 1.49 | 1.27 |
| Ba6–O10 | 2.767 | 2 | 0.191 | 1.49 | 1.27 |
| Ba2–O16 | 2.768 | 2 | 0.198 | 1.49 | 1.27 |
| Ba4–O1 | 2.772 | 2 | 0.197 | 1.50 | 1.28 |
| Ba2–O6 | 2.787 | 2 | 0.173 | 1.50 | 1.28 |
| Ba3–O2 | 2.819 | 2 | 0.178 | 1.52 | 1.30 |
| Ba5–O11 | 2.822 | 2 | 0.168 | 1.52 | 1.30 |
| Ba1–O15 | 2.853 | 2 | 0.169 | 1.54 | 1.31 |
| Ba4–O10 | 2.869 | 2 | 0.153 | 1.55 | 1.32 |
| Ba2–O3 | 2.883 | 2 | 0.146 | 1.56 | 1.33 |
| Ba2–O13 | 2.887 | 2 | 0.149 | 1.56 | 1.33 |
| Ba6–O8 | 2.888 | 2 | 0.146 | 1.56 | 1.33 |
| Ba1–O5 | 2.916 | 2 | 0.139 | 1.57 | 1.34 |
| Ba2–O12 | 2.922 | 2 | 0.134 | 1.58 | 1.34 |
| Ba4–O14 | 2.927 | 2 | 0.140 | 1.58 | 1.35 |
| Ba3–O4 | 2.931 | 2 | 0.134 | 1.58 | 1.35 |
| Ba6–O14 | 2.934 | 2 | 0.133 | 1.58 | 1.35 |
| Ba1–O14 | 2.943 | 2 | 0.130 | 1.59 | 1.35 |
| Ba4–O5 | 2.975 | 2 | 0.120 | 1.61 | 1.37 |
| Ba3–O13 | 3.003 | 2 | 0.115 | 1.62 | 1.38 |
| Ba5–O13 | 3.020 | 2 | 0.112 | 1.63 | 1.39 |
| Ba4–O6 | 3.025 | 2 | 0.110 | 1.63 | 1.39 |
| Ba2–O4 | 3.031 | 2 | 0.108 | 1.64 | 1.39 |
| Ba3–O15 | 3.093 | 2 | 0.109 | 1.64 | 1.45 |
| Ba3–O3 | 3.169 | 2 | 0.083 | 1.71 | 1.46 |
| Ba1–Eu2 | 3.616 | 2 | 0.058 | 1.84 | 1.77 |
| Ba4–Ba6 | 3.915 | 2 | 0.034 | 1.96 | 1.96 |
| Ba2–Ba5 | 3.921 | 2 | 0.033 | 1.96 | 1.96 |

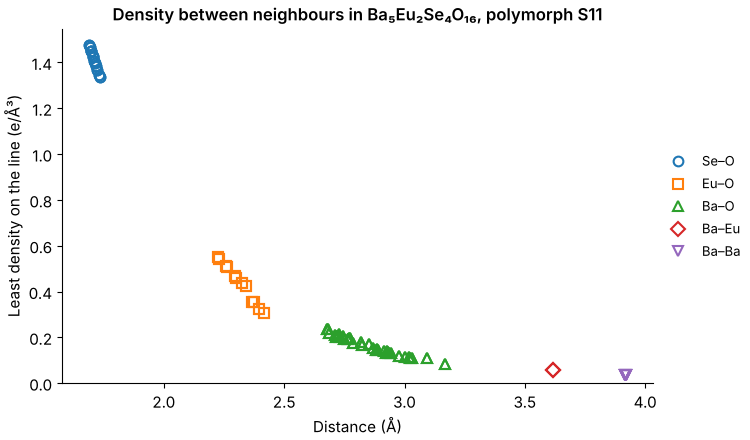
The least electron density on the straight line between each pair of neighbours, against their distance.

This is the density in e/Å³ along the densest contact of each pair of elements, against the share of the way from the first atom to the second.

| Share | Se–O, 1.69 Å | Eu–O, 2.23 Å | Ba–O, 2.68 Å | Ba–Eu, 3.62 Å | Ba–Ba, 3.92 Å |
| --- | --- | --- | --- | --- | --- |
| 0.15 | 77.6 | 49.3 | 26.6 | 7.07 | 4.89 |
| 0.20 | 33.8 | 13.5 | 7.5 | 2.28 | 1.82 |
| 0.25 | 13 | 5.16 | 2.89 | 1.18 | 0.918 |
| 0.30 | 5.23 | 3.03 | 1.65 | 0.592 | 0.422 |
| 0.35 | 2.6 | 1.93 | 1.02 | 0.279 | 0.183 |
| 0.40 | 1.75 | 1.2 | 0.619 | 0.135 | 0.0819 |
| 0.45 | 1.5 | 0.777 | 0.38 | 0.0765 | 0.0437 |
| 0.50 | 1.49 | 0.582 | 0.264 | 0.0585 | 0.0338 |
| 0.55 | 1.63 | 0.557 | 0.239 | 0.0626 | 0.042 |
| 0.60 | 1.92 | 0.679 | 0.296 | 0.0935 | 0.0774 |
| 0.65 | 2.37 | 0.976 | 0.448 | 0.19 | 0.174 |
| 0.70 | 3.04 | 1.53 | 0.761 | 0.473 | 0.408 |
| 0.75 | 3.97 | 2.46 | 1.38 | 1.22 | 0.905 |
| 0.80 | 5.1 | 3.92 | 2.53 | 2.98 | 1.82 |
| 0.85 | 6.87 | 5.93 | 4.46 | 7.74 | 4.91 |

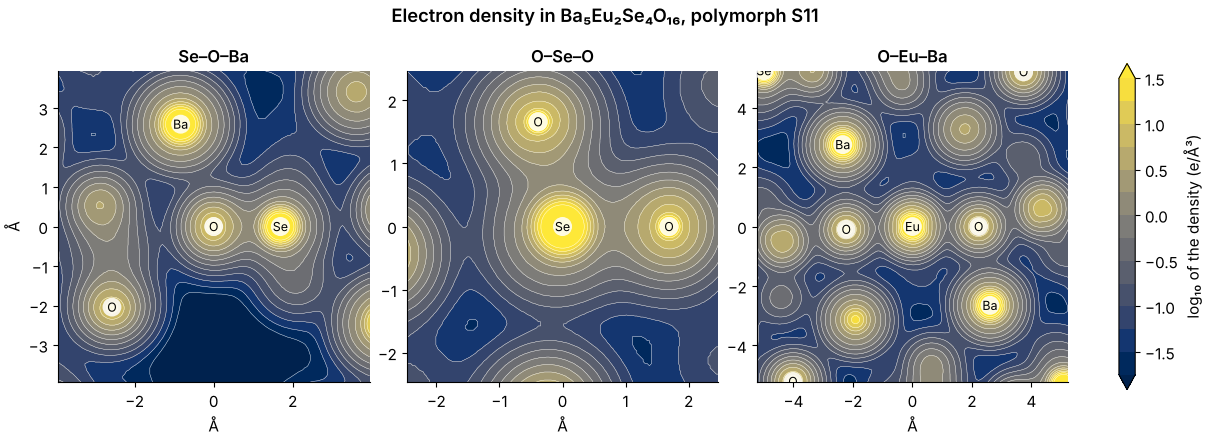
The density of all electrons in planes through Se–O–Ba, O–Se–O and O–Eu–Ba, with contours a quarter of a decade apart. Atoms within 0.35 Å of a plane are labelled.

The electron localisation function, ELF, is near 1 where electrons pair, 0.5 in a uniform gas, and near 0 between closed shells. It was found from the smooth valence orbitals, as the mean of the two spins', on a grid of 54×54×72 points, so it is only qualitative near a nucleus, and means nothing inside the cores. These are its values along the same lines.

| Share | Se–O | Eu–O | Ba–O | Ba–Eu | Ba–Ba |
| --- | --- | --- | --- | --- | --- |
| 0.25 | 0.61 | 0.77 | 0.87 | 0.90 | 0.89 |
| 0.30 | 0.67 | 0.75 | 0.89 | 0.82 | 0.80 |
| 0.35 | 0.71 | 0.67 | 0.86 | 0.58 | 0.53 |
| 0.40 | 0.74 | 0.53 | 0.72 | 0.19 | 0.15 |
| 0.45 | 0.75 | 0.33 | 0.41 | 0.04 | 0.03 |
| 0.50 | 0.76 | 0.18 | 0.15 | 0.02 | 0.01 |
| 0.55 | 0.77 | 0.21 | 0.12 | 0.02 | 0.02 |
| 0.60 | 0.78 | 0.43 | 0.27 | 0.04 | 0.11 |
| 0.65 | 0.77 | 0.68 | 0.56 | 0.14 | 0.47 |
| 0.70 | 0.74 | 0.81 | 0.75 | 0.46 | 0.78 |
| 0.75 | 0.67 | 0.84 | 0.82 | 0.72 | 0.89 |

| Pair | Mean ELF where the density is least |
| --- | --- |
| Se–O | 0.75 |
| Eu–O | 0.13 |
| Ba–O | 0.07 |
| Ba–Eu | 0.02 |
| Ba–Ba | 0.01 |

Its maxima above 0.6 that lie over 0.45 Å from every nucleus mark bonding pairs, lone pairs, or the closed outer shell of an anion or a cation. One this close to a heavy atom can lie inside its core. In a void with almost no density the function is unreliable. Those over 0.5 Å beyond the nearest atom's covalent radius aren't listed. This is the highest beside each site.

| Nearest site | ELF | Fractional position | Distance (Å) | Next nearest | Its distance (Å) |
| --- | --- | --- | --- | --- | --- |
| Se4 | 0.98 | 0.315 0.222 0.389 | 0.89 | O8 | 2.26 |
| Se2 | 0.98 | 0.778 0.222 0.389 | 0.88 | O7 | 2.24 |
| Se1 | 0.98 | 0.685 0.278 0.611 | 0.89 | O11 | 2.18 |
| Se3 | 0.98 | 0.778 0.722 0.389 | 0.93 | O3 | 2.23 |
| Ba3 | 0.92 | 0.500 0.056 0.861 | 0.84 | O9 | 2.37 |
| Ba2 | 0.92 | 0.074 0.000 0.861 | 0.79 | O6 | 2.48 |
| Ba1 | 0.91 | 0.426 0.426 0.181 | 0.87 | O7 | 2.32 |
| Ba4 | 0.91 | 0.000 0.574 0.125 | 0.87 | O12 | 2.30 |
| Ba5 | 0.91 | 0.926 0.056 0.486 | 0.84 | O3 | 2.37 |
| Ba6 | 0.91 | 0.926 0.444 0.500 | 0.83 | O11 | 2.20 |
| O13 | 0.88 | 0.315 0.981 0.333 | 0.63 | Se1 | 1.99 |
| O12 | 0.88 | 0.889 0.704 0.208 | 0.62 | Se3 | 2.01 |
| O7 | 0.88 | 0.481 0.741 0.653 | 0.61 | Se2 | 2.00 |
| O14 | 0.88 | 0.296 0.481 0.375 | 0.64 | Se4 | 2.00 |
| O6 | 0.88 | 0.148 0.815 0.792 | 0.61 | Se2 | 1.96 |
| O9 | 0.88 | 0.537 0.704 0.292 | 0.63 | Se3 | 1.97 |
| O8 | 0.88 | 0.944 0.815 0.597 | 0.62 | Se4 | 2.01 |
| O11 | 0.88 | 0.963 0.204 0.639 | 0.62 | Se1 | 1.95 |
| O10 | 0.88 | 0.259 0.519 0.708 | 0.62 | Se2 | 1.93 |
| O3 | 0.88 | 0.241 0.019 0.625 | 0.57 | Se3 | 1.99 |
| O4 | 0.87 | 0.296 0.185 0.194 | 0.63 | Se4 | 1.99 |
| O5 | 0.87 | 0.704 0.315 0.806 | 0.62 | Se1 | 1.97 |
| O2 | 0.85 | 0.315 0.944 0.000 | 0.58 | Eu2 | 1.85 |
| O1 | 0.85 | 0.185 0.556 0.014 | 0.60 | Eu2 | 1.87 |
| O15 | 0.85 | 0.444 0.315 0.014 | 0.58 | Eu1 | 1.83 |
| O16 | 0.85 | 0.944 0.815 0.014 | 0.60 | Eu1 | 1.83 |
| Eu2 | 0.84 | 0.685 0.241 0.972 | 0.67 | O15 | 1.75 |
| Eu1 | 0.84 | 0.796 0.815 0.014 | 0.72 | O2 | 1.82 |

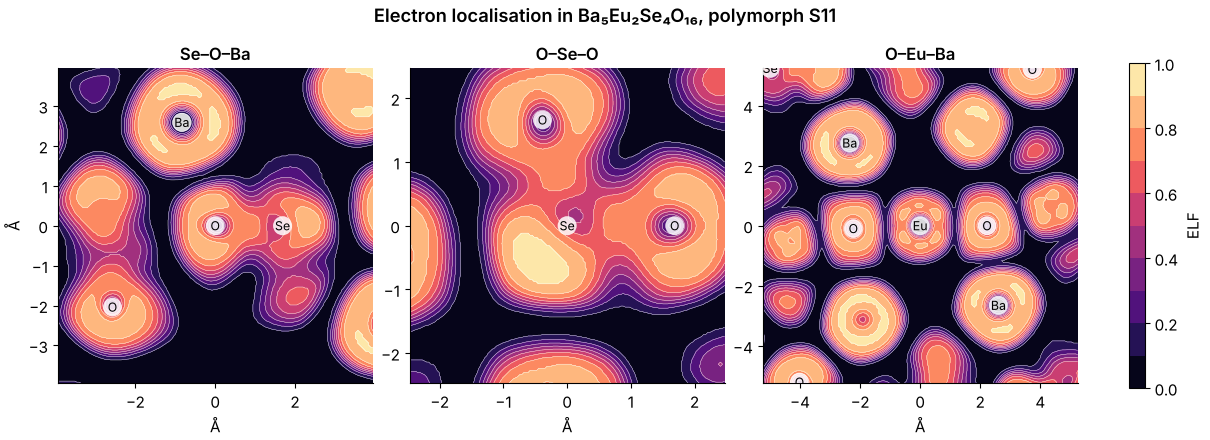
The electron localisation function of the valence electrons in planes through Se–O–Ba, O–Se–O and O–Eu–Ba. Atoms within 0.35 Å of a plane are labelled, and values inside their cores mean nothing. Any specks or ragged edges where the density is low are numerical noise.

VASP averages an electron's electrostatic energy in the smooth density over a small sphere round each nucleus. Between atoms of one element, a lower energy tends to bind the core electrons more tightly. It isn't a core level, which also feels exchange and correlation, and the true shape of the atom's own shells inside its sphere. So calculated core levels can split by more or less. These are VASP's values in eV, with the atoms in order of atomic number.

```
 average (electrostatic) potential at core
       1-117.8263       2-117.8191       3-117.8266       4-117.8188       5-119.8099
       6-119.8098       7-120.0912       8-120.0912       9-120.0697      10-120.0702
      11-119.9614      12-119.9612      13-119.7607      14-119.9110      15-119.8194
      16-119.8013      17-119.9108      18-119.7606      19-119.8013      20-119.8193
      21-119.8655      22-119.9876      23-119.7951      24-119.8092      25-119.9875
      26-119.8654      27-119.8092      28-119.7951      29-117.8941      30-117.8146
      31-117.8148      32-117.8943      33 -61.0030      34 -61.0029      35 -60.9780
      36 -60.9779      37 -61.0193      38 -61.0193      39 -61.0276      40 -61.0277
      41 -87.3211      42 -87.1802      43 -87.2520      44 -87.2239      45 -87.5550
      46 -87.5116      47 -87.2239      48 -87.2521      49 -87.1801      50 -87.3210
      51 -94.7722      52 -94.6388      53 -94.6388      54 -94.7720
```

| Site | Energy at the core (eV) | Below the element's mean (eV) | Madelung potential of the Bader charges (V) | Of the nominal charges (V) |
| --- | --- | --- | --- | --- |
| Ba1 | -87.321 | +0.02 | -14.64 | -20.45 |
| Ba2 | -87.180 | -0.12 | -15.38 | -22.49 |
| Ba3 | -87.252 | -0.05 | -14.64 | -20.43 |
| Ba4 | -87.224 | -0.08 | -15.34 | -22.38 |
| Ba5 | -87.555 | +0.25 | -11.80 | -13.10 |
| Ba6 | -87.512 | +0.21 | -11.89 | -13.28 |
| Eu1 | -94.772 | +0.07 | -23.18 | -36.35 |
| Eu2 | -94.639 | -0.07 | -23.20 | -36.48 |
| Se1 | -61.003 | 0.00 | -22.12 | -40.09 |
| Se2 | -60.978 | -0.03 | -22.12 | -40.39 |
| Se3 | -61.019 | +0.01 | -22.13 | -40.42 |
| Se4 | -61.028 | +0.02 | -22.12 | -40.20 |
| O1 | -117.826 | -1.55 | +12.53 | +13.92 |
| O2 | -117.819 | -1.56 | +12.64 | +14.28 |
| O3 | -119.810 | +0.43 | +14.11 | +26.27 |
| O4 | -120.091 | +0.71 | +12.73 | +20.99 |
| O5 | -120.070 | +0.69 | +12.71 | +21.10 |
| O6 | -119.961 | +0.58 | +12.61 | +21.04 |
| O7 | -119.761 | +0.38 | +13.76 | +26.39 |
| O8 | -119.911 | +0.53 | +14.52 | +26.50 |
| O9 | -119.819 | +0.44 | +13.59 | +25.58 |
| O10 | -119.801 | +0.42 | +14.08 | +26.28 |
| O11 | -119.865 | +0.49 | +14.54 | +26.69 |
| O12 | -119.988 | +0.61 | +12.64 | +21.11 |
| O13 | -119.795 | +0.42 | +13.86 | +26.08 |
| O14 | -119.809 | +0.43 | +13.90 | +26.09 |
| O15 | -117.894 | -1.48 | +12.86 | +14.90 |
| O16 | -117.815 | -1.56 | +11.86 | +13.06 |

The Madelung potentials are Ewald sums over point charges at the other nuclei. A higher one binds electrons more tightly, but it leaves out the atom's own charge and the shapes of its neighbours, so it need not follow small shifts. Their energy, E = ½ Σ qV, is -12.12 eV per atom with the Bader charges and -32.62 with the nominal ones.

## Thermal expansion and heat capacity of polymorph S11

The phonons here are calculated in the learned interatomic potential that was used for the structure search.

A harmonic crystal doesn't expand. A real one does because its frequencies change with strain, so that straining it can lower the phonons' free energy at the cost of some elastic energy. Two routes are taken. The first expands to first order about the static structure, which gives every direction. The second finds the least of the free energy over several volumes, which also gives the bulk modulus against temperature, but it keeps the static shape of the cell at each volume. Neither includes the change of frequency that the phonons' own amplitudes bring.

### Polymorph S11

The structure (P-1, 54 atoms) was taken from DFT and relaxed again in the learned potential, since phonons need a structure at rest in the forces that are used. Its volume went from 17.625 to 17.642 Å³ per atom, a change of 0.1%, and the furthest that an atom moved within the cell was 0.087 Å. The conventional cell is then a = 8.908, b = 9.065 and c = 11.802 Å, with α = 90.5°, β = 91.3° and γ = 90.3°.

The force constants come from moving each of the 54 atoms of the primitive cell by ±0.02 Å along three axes, in a supercell of 2106 atoms whose shortest repeat is 36.1 Å. On a mesh of 8×8×6 wave vectors, which avoids Γ, the frequencies reach 25.56 THz and average 8.84 THz. The lowest is 0.19 THz, so none on this mesh is imaginary.

The softest interpolated modes were calculated again in supercells that hold their wave vectors, which are given in the conventional cell's reciprocal axes.

| q | Atoms in the supercell | Lowest mode as interpolated (THz) | Calculated directly (THz) |
| --- | --- | --- | --- |
| (0, 1/8, 0) | 432 | 0.13i | 0.25 |

The mesh's modes are spread as follows, per atom of the crystal. Each mode is divided among the elements by their shares of its kinetic energy.

| Frequency (THz) | All | O | Se | Ba | Eu |
| --- | --- | --- | --- | --- | --- |
| 0.00 to 0.85 | 0.0181 | 0.0038 | 0.0032 | 0.0084 | 0.0027 |
| 0.85 to 1.70 | 0.1501 | 0.0283 | 0.0216 | 0.0880 | 0.0122 |
| 1.70 to 2.56 | 0.2966 | 0.0454 | 0.0325 | 0.1966 | 0.0221 |
| 2.56 to 3.41 | 0.2982 | 0.0746 | 0.0703 | 0.1150 | 0.0383 |
| 3.41 to 4.26 | 0.2774 | 0.0988 | 0.0739 | 0.0649 | 0.0398 |
| 4.26 to 5.11 | 0.2699 | 0.1267 | 0.0548 | 0.0480 | 0.0403 |
| 5.11 to 5.96 | 0.2095 | 0.1347 | 0.0285 | 0.0176 | 0.0287 |
| 5.96 to 6.82 | 0.1777 | 0.1378 | 0.0114 | 0.0103 | 0.0182 |
| 6.82 to 7.67 | 0.1156 | 0.0901 | 0.0148 | 0.0025 | 0.0082 |
| 7.67 to 8.52 | 0.0612 | 0.0513 | 0.0059 | 0.0010 | 0.0031 |
| 8.52 to 9.37 | 0.0464 | 0.0399 | 0.0021 | 0.0010 | 0.0034 |
| 9.37 to 10.23 | 0.0329 | 0.0299 | 0.0011 | 0.0005 | 0.0015 |
| 10.23 to 11.08 | 0.0490 | 0.0440 | 0.0046 | 0.0002 | 0.0003 |
| 11.08 to 11.93 | 0.2022 | 0.1835 | 0.0169 | 0.0005 | 0.0012 |
| 11.93 to 12.78 | 0.1303 | 0.1223 | 0.0068 | 0.0003 | 0.0010 |
| 12.78 to 13.63 | 0.0676 | 0.0542 | 0.0131 | 0.0002 | 0.0002 |
| 13.63 to 14.49 | 0.0840 | 0.0689 | 0.0147 | 0.0003 | 0.0002 |
| 14.49 to 15.34 | 0.0083 | 0.0077 | 0.0003 | 0.0001 | 0.0002 |
| 15.34 to 16.19 | 0.0162 | 0.0156 | 0.0003 | 0.0001 | 0.0003 |
| 16.19 to 17.04 | 0.0241 | 0.0234 | 0.0004 | 0.0001 | 0.0003 |
| 17.04 to 17.89 | 0.0203 | 0.0197 | 0.0004 | 0.0000 | 0.0001 |
| 21.30 to 22.15 | 0.0717 | 0.0596 | 0.0121 | 0.0000 | 0.0000 |
| 22.15 to 23.01 | 0.1282 | 0.1067 | 0.0214 | 0.0001 | 0.0000 |
| 23.01 to 23.86 | 0.0943 | 0.0779 | 0.0163 | 0.0001 | 0.0000 |
| 23.86 to 24.71 | 0.0218 | 0.0193 | 0.0024 | 0.0000 | 0.0000 |
| 24.71 to 25.56 | 0.1285 | 0.1136 | 0.0147 | 0.0000 | 0.0000 |

#### Heat capacity and entropy

With x = hν/kT, a mode adds k·x²eˣ/(eˣ − 1)² to the heat capacity, k[x/(eˣ − 1) − ln(1 − e⁻ˣ)] to the entropy, and hν/2 + kT ln(1 − e⁻ˣ) to the free energy. These are averaged over the mesh, and given per atom. The mean square frequency is 129.70 THz², which corresponds to a Debye temperature of (h/k)·√(5⟨ν²⟩/3) = 706 K.

| T (K) | Free energy (meV) | Energy (meV) | Entropy (k) | Cv (k) | Cv (J/(g K)) |
| --- | --- | --- | --- | --- | --- |
| 0 | 54.82 | 54.82 | 0.0000 | 0.0000 | 0.0000 |
| 30 | 54.71 | 55.09 | 0.1489 | 0.3361 | 0.0483 |
| 40 | 54.53 | 55.47 | 0.2735 | 0.5392 | 0.0775 |
| 50 | 54.23 | 56.02 | 0.4148 | 0.7321 | 0.1052 |
| 75 | 52.93 | 58.04 | 0.7910 | 1.1299 | 0.1623 |
| 100 | 50.83 | 60.81 | 1.1584 | 1.4247 | 0.2047 |
| 125 | 47.96 | 64.13 | 1.5017 | 1.6517 | 0.2373 |
| 150 | 44.38 | 67.90 | 1.8194 | 1.8331 | 0.2634 |
| 200 | 35.29 | 76.42 | 2.3866 | 2.1070 | 0.3027 |
| 250 | 23.92 | 85.94 | 2.8790 | 2.3033 | 0.3309 |
| 300 | 10.56 | 96.19 | 3.3124 | 2.4479 | 0.3517 |
| 350 | −4.56 | 106.98 | 3.6982 | 2.5556 | 0.3672 |
| 400 | −21.25 | 118.18 | 4.0450 | 2.6370 | 0.3789 |
| 450 | −39.37 | 129.68 | 4.3594 | 2.6993 | 0.3878 |
| 500 | −58.78 | 141.42 | 4.6464 | 2.7476 | 0.3948 |
| 600 | −101.06 | 165.41 | 5.1539 | 2.8161 | 0.4046 |
| 700 | −147.40 | 189.88 | 5.5915 | 2.8607 | 0.4110 |
| 800 | −197.28 | 214.68 | 5.9756 | 2.8911 | 0.4154 |
| 900 | −250.27 | 239.69 | 6.3175 | 2.9128 | 0.4185 |
| 1000 | −306.06 | 264.86 | 6.6252 | 2.9286 | 0.4208 |

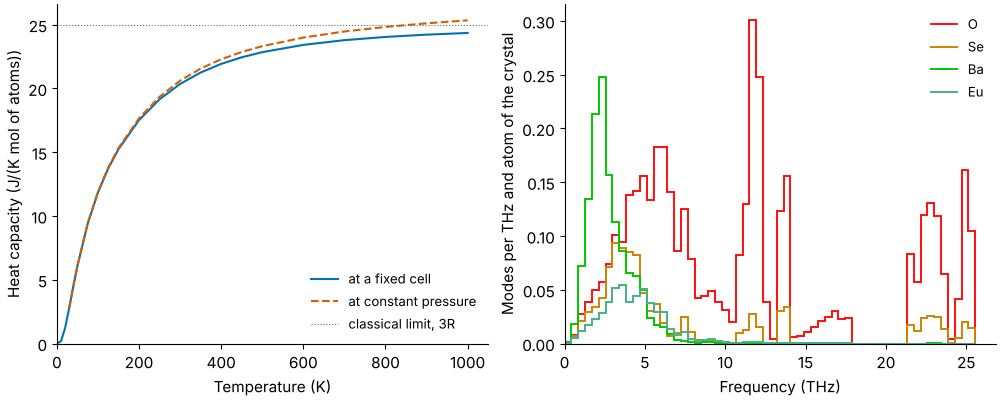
The lattice's heat capacity in S11 (left), and the density of the phonons from which it comes, divided among the elements by their shares of each mode's kinetic energy (right).

#### Stiffness

The cell was strained by ±0.6% in each of the six Voigt directions, with shears as engineering strains, and its atoms were relaxed each time. x, y and z are the Cartesian axes in which the conventional cell's unit vectors are a = (1.000, 0.000, 0.000), b = (−0.006, 1.000, 0.000), c = (−0.023, −0.010, 1.000). Stresses are in GPa, and positive in tension.

| Strain | xx | yy | zz | yz | xz | xy | Energy (meV/atom) | Largest shift (Å) |
| --- | --- | --- | --- | --- | --- | --- | --- | --- |
| +xx | 0.610 | 0.228 | 0.123 | 0.017 | −0.036 | 0.029 | 0.204 | 0.024 |
| −xx | −0.645 | −0.233 | −0.132 | −0.019 | 0.035 | −0.030 | 0.212 | 0.023 |
| +yy | 0.229 | 0.611 | 0.086 | 0.019 | −0.018 | −0.012 | 0.203 | 0.052 |
| −yy | −0.228 | −0.633 | −0.084 | −0.019 | 0.017 | 0.015 | 0.209 | 0.052 |
| +zz | 0.123 | 0.085 | 0.362 | 0.030 | −0.031 | 0.013 | 0.121 | 0.032 |
| −zz | −0.131 | −0.087 | −0.374 | −0.033 | 0.031 | −0.012 | 0.123 | 0.033 |
| +yz | 0.016 | 0.019 | 0.032 | 0.112 | 0.020 | −0.037 | 0.038 | 0.021 |
| −yz | −0.019 | −0.021 | −0.031 | −0.112 | −0.018 | 0.037 | 0.038 | 0.021 |
| +xz | −0.037 | −0.019 | −0.033 | 0.018 | 0.122 | 0.018 | 0.041 | 0.016 |
| −xz | 0.034 | 0.015 | 0.029 | −0.019 | −0.123 | −0.019 | 0.041 | 0.014 |
| +xy | 0.029 | −0.014 | 0.012 | −0.038 | 0.017 | 0.219 | 0.073 | 0.029 |
| −xy | −0.031 | 0.010 | −0.013 | 0.037 | −0.019 | −0.217 | 0.072 | 0.027 |

Each column of the stiffness is the difference between two such stresses over 0.012. So C₁₁ = (0.610 − (−0.645))/0.012 = 104.6 GPa. Making the matrix symmetric and giving it the relaxed structure's symmetry changes no entry by more than 0.2 GPa.

| C (GPa) | xx | yy | zz | yz | xz | xy |
| --- | --- | --- | --- | --- | --- | --- |
| xx | 104.6 | 38.2 | 21.2 | 3.0 | −5.9 | 4.9 |
| yy | 38.2 | 103.7 | 14.3 | 3.3 | −2.9 | −2.1 |
| zz | 21.2 | 14.3 | 61.3 | 5.3 | −5.1 | 2.1 |
| yz | 3.0 | 3.3 | 5.3 | 18.6 | 3.1 | −6.2 |
| xz | −5.9 | −2.9 | −5.1 | 3.1 | 20.4 | 3.0 |
| xy | 4.9 | −2.1 | 2.1 | −6.2 | 3.0 | 36.3 |

Its least eigenvalue is 12.9 GPa, so it resists every strain. Its inverse is the compliance S, and one over the sum of S's upper left nine entries is the static bulk modulus under even pressure, 38.6 GPa.

#### Grüneisen parameters

The force constants were calculated again in each of the twelve strained cells. A mode with eigenvector e and angular frequency ω then has γᵢ = −⟨e|∂D/∂εᵢ|e⟩/(2ω²) = −∂ln ω/∂εᵢ, where D is the dynamical matrix, and its volume parameter is the mean of γ along x, y and z. The optical modes at Γ are these. Modes within 0.005 THz share their mean. No separate long-range electric term is added to the phonons, so the splitting of longitudinal from transverse optical modes is missing at Γ and rough near it.

| Mode | THz | Mostly | γ xx | γ yy | γ zz | γ volume |
| --- | --- | --- | --- | --- | --- | --- |
| 4 | 0.71 | Ba 46% | 1.56 | 17.67 | 4.46 | 7.89 |
| 5 | 1.16 | Ba 63% | 6.56 | −1.78 | 1.83 | 2.20 |
| 6 | 1.33 | Ba 64% | 3.34 | 4.98 | 1.07 | 3.13 |
| 7 | 1.43 | Ba 59% | 5.16 | 4.28 | 0.96 | 3.47 |
| 8 | 1.52 | Ba 49% | 2.21 | 0.77 | 0.08 | 1.02 |
| 9 | 1.58 | Ba 51% | 1.61 | 2.55 | 0.87 | 1.68 |
| 10 | 1.64 | Ba 58% | 1.15 | 0.53 | −0.19 | 0.50 |
| 11 | 1.71 | Ba 61% | 1.48 | 1.05 | −0.41 | 0.71 |
| 12 | 1.82 | Ba 73% | −0.21 | −1.18 | −0.44 | −0.61 |
| 13 | 1.91 | Ba 80% | 1.53 | −0.19 | 0.08 | 0.47 |
| 14 | 1.94 | Ba 79% | 1.67 | 1.86 | 0.66 | 1.40 |
| 15 | 2.02 | Ba 73% | 0.93 | 1.17 | 0.12 | 0.74 |
| 16 | 2.03 | Ba 72% | 1.01 | −0.06 | 0.24 | 0.40 |
| 17 | 2.08 | Ba 73% | 2.10 | 0.40 | 0.48 | 0.99 |
| 18 | 2.17 | Ba 66% | 1.60 | 1.06 | 0.19 | 0.95 |
| 19 | 2.22 | Ba 70% | 2.16 | 2.31 | 2.24 | 2.23 |
| 20 | 2.30 | Ba 69% | 2.08 | 1.47 | 0.97 | 1.51 |
| 21 | 2.33 | Ba 49% | 1.30 | 1.01 | −0.09 | 0.74 |
| 22 | 2.35 | Ba 73% | 2.23 | 1.52 | 1.06 | 1.60 |
| 23 | 2.40 | Ba 69% | 1.50 | 0.92 | 0.78 | 1.07 |
| 24 | 2.50 | Ba 75% | 1.50 | 1.24 | −0.07 | 0.89 |
| 25 | 2.55 | Se 36% | 1.60 | 1.49 | 0.49 | 1.19 |
| 26 | 2.58 | Ba 41% | 1.14 | 1.58 | −0.44 | 0.76 |
| 27 | 2.65 | Ba 36% | 1.14 | 0.51 | −0.52 | 0.38 |
| 28 | 2.73 | Se 30% | 1.72 | 1.41 | 0.33 | 1.15 |
| 29 | 2.80 | O 39% | 2.62 | 0.90 | 0.77 | 1.43 |
| 30 | 2.83 | Ba 52% | 1.41 | 1.65 | 0.27 | 1.11 |
| 31 | 2.86 | Ba 50% | 1.64 | 2.05 | 1.12 | 1.60 |
| 32 | 2.89 | Ba 41% | 2.16 | 0.88 | 1.43 | 1.49 |
| 33 | 2.93 | Se 42% | 1.51 | 1.48 | −0.33 | 0.89 |
| 34 | 2.95 | Ba 45% | 1.84 | 1.39 | 1.52 | 1.59 |
| 35 | 3.00 | Se 33% | 2.25 | 2.22 | 1.47 | 1.98 |
| 36 | 3.01 | Ba 53% | 1.86 | 0.66 | 0.54 | 1.02 |
| 37 | 3.08 | Ba 70% | 1.73 | 0.76 | 0.95 | 1.15 |
| 38 | 3.09 | Ba 50% | 2.13 | 1.12 | 1.13 | 1.46 |
| 39 | 3.22 | Ba 51% | 1.39 | 1.76 | 0.74 | 1.30 |
| 40 | 3.26 | Ba 35% | 1.20 | 1.12 | 1.14 | 1.15 |
| 41 | 3.32 | Eu 72% | 1.04 | 0.12 | 0.19 | 0.45 |
| 42 | 3.36 | Ba 50% | 1.22 | 0.99 | 1.08 | 1.10 |
| 43 | 3.38 | Eu 32% | 0.99 | 0.77 | 0.82 | 0.86 |
| 44 | 3.40 | Ba 38% | 1.36 | 1.08 | 0.79 | 1.08 |
| 45 | 3.46 | Eu 52% | 0.61 | 0.87 | −0.08 | 0.47 |
| 46 | 3.47 | Ba 40% | 1.04 | 1.11 | 0.60 | 0.92 |
| 47 | 3.59 | Ba 46% | 1.77 | 1.13 | 0.44 | 1.12 |
| 48 | 3.66 | O 49% | 2.80 | 1.31 | 1.18 | 1.77 |
| 49 | 3.77 | O 36% | 2.12 | 0.73 | 1.04 | 1.30 |
| 50 | 3.85 | Se 50% | 3.44 | 1.40 | 1.04 | 1.96 |
| 51 | 3.86 | Ba 48% | 1.17 | 1.63 | 1.13 | 1.31 |
| 52 | 3.97 | O 49% | 2.69 | 2.16 | 2.14 | 2.33 |
| 53 | 4.00 | O 57% | 1.40 | 1.75 | 0.94 | 1.36 |
| 54 | 4.04 | O 44% | 2.18 | 0.92 | 0.74 | 1.28 |
| 55 | 4.11 | O 63% | 2.69 | 3.64 | 0.94 | 2.42 |
| 56 | 4.16 | O 52% | 1.65 | 1.29 | 0.62 | 1.19 |
| 57 | 4.26 | O 47% | 0.97 | 1.70 | −0.13 | 0.85 |
| 58 | 4.34 | O 39% | 1.64 | 1.96 | 0.91 | 1.51 |
| 59 | 4.38 | Se 33% | 1.39 | 1.06 | 1.13 | 1.19 |
| 60 | 4.39 | O 48% | 1.22 | 2.55 | 0.62 | 1.46 |
| 61 | 4.43 | O 45% | 1.59 | 2.74 | 0.19 | 1.51 |
| 62 | 4.53 | O 49% | 2.01 | 1.91 | 1.09 | 1.67 |
| 63 | 4.59 | O 52% | 1.60 | 1.33 | 1.07 | 1.33 |
| 64 | 4.62 | O 59% | 1.92 | 1.95 | 0.48 | 1.45 |
| 65 | 4.74 | Se 43% | 1.29 | 2.03 | 0.89 | 1.40 |
| 66 | 4.80 | O 50% | 1.65 | 0.85 | 0.69 | 1.07 |
| 67 | 4.96 | O 47% | 1.88 | 1.74 | 1.04 | 1.55 |
| 68 | 4.96 | O 60% | 1.58 | 0.91 | 0.89 | 1.13 |
| 69 | 4.97 | O 66% | 1.58 | 0.91 | 0.89 | 1.13 |
| 70 | 5.11 | Eu 48% | 0.95 | 2.85 | 0.43 | 1.41 |
| 71 | 5.15 | O 43% | 2.22 | 0.90 | 1.27 | 1.47 |
| 72 | 5.24 | O 65% | 1.75 | 0.79 | 0.65 | 1.06 |
| 73 | 5.26 | O 72% | 1.70 | 0.74 | 1.31 | 1.25 |
| 74 | 5.37 | O 70% | 2.17 | 0.79 | 0.72 | 1.23 |
| 75 | 5.42 | O 44% | 1.05 | 1.22 | 1.39 | 1.22 |
| 76 | 5.53 | O 55% | 0.91 | 1.69 | 1.12 | 1.24 |
| 77 | 5.69 | O 58% | 1.41 | 1.19 | 0.88 | 1.16 |
| 78 | 5.72 | O 81% | 0.42 | 1.39 | 1.24 | 1.02 |
| 79 | 5.81 | O 69% | 0.98 | 1.14 | 1.24 | 1.12 |
| 80 | 5.93 | O 61% | 1.11 | 1.61 | 1.00 | 1.24 |
| 81 | 5.99 | O 57% | 0.64 | 1.95 | 0.84 | 1.14 |
| 82 | 6.03 | O 68% | 0.46 | 2.06 | 0.70 | 1.07 |
| 83 | 6.06 | O 80% | 1.22 | 0.64 | 1.37 | 1.08 |
| 84 | 6.21 | Eu 42% | 0.86 | 1.15 | 0.52 | 0.84 |
| 85 | 6.31 | O 89% | 1.50 | 2.14 | 1.35 | 1.66 |
| 86 | 6.34 | O 87% | 0.83 | 0.29 | 0.66 | 0.59 |
| 87 | 6.39 | O 81% | 0.56 | 0.52 | 0.70 | 0.59 |
| 88 | 6.43 | O 73% | 1.81 | 1.35 | 0.32 | 1.16 |
| 89 | 6.46 | O 72% | 1.53 | 1.39 | 0.40 | 1.10 |
| 90 | 6.49 | O 84% | 0.91 | 0.99 | 0.92 | 0.94 |
| 91 | 6.64 | O 85% | 1.91 | −0.51 | 0.63 | 0.68 |
| 92 | 6.68 | O 84% | 0.31 | −0.05 | 0.52 | 0.26 |
| 93 | 7.05 | O 83% | 0.02 | −0.39 | 0.82 | 0.15 |
| 94 | 7.07 | O 83% | 0.67 | 1.02 | 0.70 | 0.80 |
| 95 | 7.21 | O 75% | 0.47 | 0.50 | 0.91 | 0.63 |
| 96 | 7.33 | O 81% | 1.21 | 0.77 | 0.31 | 0.76 |
| 97 | 7.52 | O 75% | −0.23 | −0.42 | 0.57 | −0.03 |
| 98 | 7.53 | O 92% | 0.89 | 0.70 | 0.08 | 0.56 |
| 99 | 7.67 | O 77% | −0.03 | 0.61 | 1.06 | 0.55 |
| 100 | 7.88 | O 86% | 0.65 | 0.44 | 0.54 | 0.55 |
| 101 | 7.97 | O 83% | −0.03 | −0.40 | 0.29 | −0.05 |
| 102 | 8.37 | O 88% | 0.08 | −0.67 | −0.01 | −0.20 |
| 103 | 8.93 | O 79% | −0.08 | 1.48 | −0.06 | 0.45 |
| 104 | 9.33 | O 80% | 1.71 | −0.15 | −0.12 | 0.48 |
| 105 | 9.85 | O 89% | 0.24 | 0.01 | 0.07 | 0.11 |
| 106 | 10.48 | O 97% | 0.84 | 0.60 | −0.01 | 0.48 |
| 107 | 10.73 | O 87% | 0.42 | 0.29 | 0.22 | 0.31 |
| 108 | 10.79 | O 87% | 0.41 | 0.24 | 0.38 | 0.34 |
| 109 | 11.11 | O 92% | 0.62 | 2.38 | 0.43 | 1.14 |
| 110 | 11.14 | O 90% | 0.51 | 0.45 | 0.70 | 0.55 |
| 111 | 11.20 | O 92% | 0.53 | 2.02 | 0.46 | 1.00 |
| 112 | 11.49 | O 90% | 0.41 | 0.43 | 0.26 | 0.36 |
| 113 | 11.51 | O 90% | 0.30 | 0.24 | 0.17 | 0.24 |
| 114 | 11.55 | O 91% | 0.51 | 0.52 | 0.38 | 0.47 |
| 115 | 11.60 | O 90% | 0.53 | 0.40 | 0.04 | 0.32 |
| 116 | 11.67 | O 88% | 0.24 | 0.36 | 0.16 | 0.26 |
| 117 | 11.72 | O 96% | 0.49 | 3.70 | 0.31 | 1.50 |
| 118 | 11.77 | O 90% | 0.28 | 0.39 | 0.06 | 0.24 |
| 119 | 11.79 | O 91% | 1.02 | 0.87 | 0.39 | 0.76 |
| 120 | 11.92 | O 90% | 0.49 | 0.26 | 0.26 | 0.34 |
| 121 | 11.93 | O 95% | 2.85 | 1.02 | 0.70 | 1.53 |
| 122 | 11.94 | O 92% | 0.74 | 0.28 | 0.23 | 0.42 |
| 123 | 12.05 | O 91% | 0.74 | 0.29 | 0.31 | 0.45 |
| 124 | 12.18 | O 93% | 0.67 | −0.04 | 0.16 | 0.26 |
| 125 | 12.32 | O 96% | 4.18 | 0.61 | 0.59 | 1.79 |
| 126 | 12.34 | O 93% | 0.99 | 0.90 | 0.32 | 0.73 |
| 127 | 12.45 | O 97% | 2.29 | 1.46 | 0.17 | 1.31 |
| 128 | 13.39 | O 77% | 0.18 | 0.15 | 0.19 | 0.17 |
| 129 | 13.42 | O 79% | 0.21 | 0.17 | 0.16 | 0.18 |
| 130 | 13.52 | O 79% | 0.16 | 0.12 | 0.27 | 0.18 |
| 131 | 13.65 | O 81% | 0.28 | 0.12 | 0.19 | 0.20 |
| 132 | 13.71 | O 81% | 0.19 | 0.29 | 0.19 | 0.22 |
| 133 | 13.78 | O 82% | 0.29 | 0.16 | 0.22 | 0.23 |
| 134 | 13.83 | O 82% | 0.27 | 0.16 | 0.13 | 0.19 |
| 135 | 13.94 | O 82% | 0.32 | 0.04 | 0.18 | 0.18 |
| 136 | 16.09 | O 98% | 0.17 | 3.31 | 0.15 | 1.21 |
| 137 | 16.89 | O 98% | 3.46 | 0.12 | 0.25 | 1.28 |
| 138 | 17.90 | O 98% | 1.91 | 1.29 | 0.21 | 1.14 |
| 139 | 21.57 | O 83% | 0.03 | −0.13 | 0.53 | 0.14 |
| 140 | 21.58 | O 83% | 0.01 | −0.17 | 0.60 | 0.15 |
| 141 | 21.68 | O 83% | −0.03 | −0.08 | 0.78 | 0.22 |
| 142 | 21.70 | O 83% | −0.04 | 0.03 | 0.54 | 0.18 |
| 143 | 22.13 | O 82% | 0.00 | 0.02 | 0.06 | 0.03 |
| 144 | 22.40 | O 83% | 0.07 | −0.24 | 0.26 | 0.03 |
| 145 | 22.45 | O 84% | −0.09 | 0.22 | 0.22 | 0.12 |
| 146 | 22.49 | O 82% | −0.07 | 0.02 | 0.10 | 0.02 |
| 147 | 22.61 | O 85% | 0.07 | 0.12 | 0.47 | 0.22 |
| 148 | 22.86 | O 83% | 0.02 | −0.22 | 0.20 | 0.00 |
| 149 | 22.94 | O 83% | −0.01 | −0.02 | 0.34 | 0.10 |
| 150 | 23.03 | O 84% | 0.01 | −0.07 | 0.24 | 0.06 |
| 151 | 23.24 | O 83% | 0.08 | 0.27 | 0.29 | 0.21 |
| 152 | 23.24 | O 82% | 0.08 | 0.27 | 0.29 | 0.21 |
| 153 | 23.38 | O 82% | 0.12 | 0.25 | 0.21 | 0.19 |
| 154 | 23.42 | O 82% | 0.13 | 0.29 | 0.18 | 0.20 |
| 155 | 24.31 | O 90% | −0.05 | 0.07 | 0.19 | 0.07 |
| 156 | 24.67 | O 89% | 0.01 | 0.04 | 0.37 | 0.14 |
| 157 | 24.93 | O 88% | −0.05 | 0.41 | 0.05 | 0.14 |
| 158 | 25.11 | O 89% | 0.27 | 0.35 | 0.26 | 0.29 |
| 159 | 25.12 | O 89% | −0.07 | 0.41 | 0.16 | 0.17 |
| 160 | 25.24 | O 89% | 0.22 | 0.36 | 0.27 | 0.29 |
| 161 | 25.27 | O 88% | 0.36 | 0.14 | 0.27 | 0.26 |
| 162 | 25.36 | O 88% | 0.31 | 0.10 | 0.21 | 0.21 |

Over the whole mesh, with the branches numbered by frequency at each wave vector:

| Branch | Range (THz) | Mean γ | Its standard deviation | Heat capacity at 300 K (k) | Mostly |
| --- | --- | --- | --- | --- | --- |
| 1 | 0.19 to 1.18 | 2.84 | 2.23 | 0.999 | Ba 50% |
| 2 | 0.27 to 1.24 | 2.12 | 1.59 | 0.998 | Ba 52% |
| 3 | 0.41 to 1.42 | 2.19 | 1.76 | 0.998 | Ba 54% |
| 4 | 0.69 to 1.47 | 1.56 | 1.20 | 0.997 | Ba 56% |
| 5 | 1.10 to 1.51 | 1.46 | 0.57 | 0.996 | Ba 59% |
| 6 | 1.21 to 1.57 | 1.43 | 0.57 | 0.996 | Ba 60% |
| 7 | 1.32 to 1.60 | 1.52 | 0.64 | 0.995 | Ba 60% |
| 8 | 1.48 to 1.71 | 1.36 | 0.53 | 0.995 | Ba 62% |
| 9 | 1.55 to 1.76 | 1.19 | 0.46 | 0.994 | Ba 63% |
| 10 | 1.62 to 1.80 | 0.87 | 0.53 | 0.994 | Ba 65% |
| 11 | 1.71 to 1.85 | 0.64 | 0.54 | 0.993 | Ba 66% |
| 12 | 1.78 to 1.96 | 0.79 | 0.64 | 0.993 | Ba 67% |
| 13 | 1.84 to 2.03 | 0.92 | 0.65 | 0.992 | Ba 67% |
| 14 | 1.90 to 2.07 | 1.26 | 0.58 | 0.992 | Ba 68% |
| 15 | 1.94 to 2.11 | 1.12 | 0.42 | 0.991 | Ba 66% |
| 16 | 2.00 to 2.15 | 1.10 | 0.45 | 0.991 | Ba 67% |
| 17 | 2.06 to 2.22 | 1.13 | 0.43 | 0.990 | Ba 67% |
| 18 | 2.11 to 2.25 | 1.17 | 0.47 | 0.990 | Ba 66% |
| 19 | 2.15 to 2.29 | 1.20 | 0.39 | 0.989 | Ba 66% |
| 20 | 2.23 to 2.32 | 1.16 | 0.35 | 0.989 | Ba 67% |
| 21 | 2.27 to 2.36 | 1.15 | 0.31 | 0.989 | Ba 67% |
| 22 | 2.30 to 2.44 | 1.11 | 0.36 | 0.988 | Ba 68% |
| 23 | 2.36 to 2.49 | 1.12 | 0.26 | 0.988 | Ba 65% |
| 24 | 2.41 to 2.53 | 1.14 | 0.27 | 0.987 | Ba 66% |
| 25 | 2.46 to 2.59 | 1.10 | 0.26 | 0.987 | Ba 62% |
| 26 | 2.49 to 2.64 | 1.16 | 0.29 | 0.986 | Ba 58% |
| 27 | 2.57 to 2.70 | 1.08 | 0.26 | 0.985 | Ba 54% |
| 28 | 2.63 to 2.77 | 1.04 | 0.27 | 0.985 | Ba 51% |
| 29 | 2.67 to 2.82 | 1.19 | 0.30 | 0.984 | Ba 50% |
| 30 | 2.73 to 2.89 | 1.24 | 0.30 | 0.983 | Ba 45% |
| 31 | 2.78 to 2.93 | 1.37 | 0.38 | 0.983 | Ba 40% |
| 32 | 2.83 to 3.01 | 1.36 | 0.36 | 0.982 | Ba 38% |
| 33 | 2.89 to 3.03 | 1.42 | 0.29 | 0.981 | Ba 35% |
| 34 | 2.94 to 3.07 | 1.44 | 0.33 | 0.981 | Ba 34% |
| 35 | 2.98 to 3.14 | 1.65 | 0.44 | 0.980 | Ba 33% |
| 36 | 3.01 to 3.22 | 1.57 | 0.35 | 0.980 | Ba 33% |
| 37 | 3.05 to 3.28 | 1.43 | 0.35 | 0.979 | O 32% |
| 38 | 3.11 to 3.32 | 1.34 | 0.35 | 0.978 | Ba 33% |
| 39 | 3.17 to 3.39 | 1.38 | 0.30 | 0.978 | Ba 31% |
| 40 | 3.24 to 3.43 | 1.26 | 0.27 | 0.977 | Ba 30% |
| 41 | 3.27 to 3.50 | 1.34 | 0.33 | 0.976 | O 28% |
| 42 | 3.32 to 3.54 | 1.22 | 0.29 | 0.975 | O 26% |
| 43 | 3.37 to 3.59 | 1.33 | 0.30 | 0.975 | Ba 28% |
| 44 | 3.40 to 3.63 | 1.36 | 0.26 | 0.974 | O 28% |
| 45 | 3.46 to 3.70 | 1.35 | 0.33 | 0.973 | Ba 29% |
| 46 | 3.49 to 3.76 | 1.41 | 0.30 | 0.972 | Se 28% |
| 47 | 3.56 to 3.81 | 1.41 | 0.26 | 0.972 | O 28% |
| 48 | 3.65 to 3.87 | 1.52 | 0.30 | 0.970 | O 33% |
| 49 | 3.72 to 3.93 | 1.52 | 0.32 | 0.969 | O 35% |
| 50 | 3.78 to 4.01 | 1.53 | 0.31 | 0.968 | O 38% |
| 51 | 3.85 to 4.08 | 1.49 | 0.32 | 0.968 | O 40% |
| 52 | 3.87 to 4.13 | 1.40 | 0.38 | 0.967 | O 42% |
| 53 | 3.94 to 4.16 | 1.37 | 0.37 | 0.966 | O 43% |
| 54 | 4.02 to 4.21 | 1.39 | 0.29 | 0.965 | O 45% |
| 55 | 4.08 to 4.27 | 1.55 | 0.26 | 0.964 | O 46% |
| 56 | 4.13 to 4.29 | 1.51 | 0.22 | 0.963 | O 44% |
| 57 | 4.15 to 4.37 | 1.37 | 0.23 | 0.962 | O 44% |
| 58 | 4.25 to 4.40 | 1.35 | 0.23 | 0.961 | O 44% |
| 59 | 4.31 to 4.47 | 1.35 | 0.18 | 0.960 | O 40% |
| 60 | 4.35 to 4.49 | 1.36 | 0.21 | 0.959 | O 41% |
| 61 | 4.39 to 4.55 | 1.30 | 0.19 | 0.958 | O 42% |
| 62 | 4.44 to 4.63 | 1.27 | 0.24 | 0.957 | O 44% |
| 63 | 4.52 to 4.68 | 1.21 | 0.21 | 0.956 | O 44% |
| 64 | 4.60 to 4.74 | 1.20 | 0.20 | 0.955 | O 44% |
| 65 | 4.66 to 4.79 | 1.20 | 0.13 | 0.954 | O 46% |
| 66 | 4.71 to 4.86 | 1.14 | 0.14 | 0.953 | O 49% |
| 67 | 4.77 to 4.94 | 1.24 | 0.17 | 0.951 | O 53% |
| 68 | 4.82 to 5.00 | 1.34 | 0.27 | 0.950 | O 51% |
| 69 | 4.86 to 5.09 | 1.26 | 0.23 | 0.949 | O 55% |
| 70 | 4.90 to 5.16 | 1.24 | 0.24 | 0.948 | O 55% |
| 71 | 4.95 to 5.23 | 1.17 | 0.24 | 0.946 | O 57% |
| 72 | 4.97 to 5.28 | 1.03 | 0.22 | 0.945 | O 62% |
| 73 | 5.04 to 5.37 | 1.04 | 0.23 | 0.944 | O 59% |
| 74 | 5.09 to 5.50 | 1.08 | 0.22 | 0.942 | O 55% |
| 75 | 5.28 to 5.52 | 1.07 | 0.20 | 0.940 | O 62% |
| 76 | 5.36 to 5.57 | 1.15 | 0.14 | 0.938 | O 57% |
| 77 | 5.49 to 5.69 | 1.18 | 0.13 | 0.936 | O 59% |
| 78 | 5.54 to 5.75 | 1.07 | 0.13 | 0.934 | O 71% |
| 79 | 5.58 to 5.86 | 1.02 | 0.17 | 0.933 | O 67% |
| 80 | 5.66 to 5.95 | 1.06 | 0.18 | 0.931 | O 70% |
| 81 | 5.78 to 6.00 | 1.09 | 0.18 | 0.930 | O 72% |
| 82 | 5.84 to 6.06 | 1.08 | 0.15 | 0.928 | O 71% |
| 83 | 5.89 to 6.16 | 1.11 | 0.21 | 0.927 | O 74% |
| 84 | 5.98 to 6.21 | 1.06 | 0.18 | 0.925 | O 63% |
| 85 | 6.04 to 6.30 | 1.19 | 0.22 | 0.923 | O 76% |
| 86 | 6.09 to 6.37 | 1.05 | 0.20 | 0.921 | O 81% |
| 87 | 6.15 to 6.42 | 0.83 | 0.20 | 0.919 | O 76% |
| 88 | 6.18 to 6.49 | 0.85 | 0.21 | 0.918 | O 79% |
| 89 | 6.26 to 6.60 | 0.90 | 0.24 | 0.916 | O 79% |
| 90 | 6.28 to 6.65 | 0.81 | 0.23 | 0.914 | O 83% |
| 91 | 6.49 to 6.79 | 0.55 | 0.21 | 0.911 | O 84% |
| 92 | 6.56 to 7.00 | 0.61 | 0.16 | 0.907 | O 83% |
| 93 | 6.78 to 7.11 | 0.48 | 0.13 | 0.904 | O 86% |
| 94 | 7.09 to 7.23 | 0.61 | 0.11 | 0.897 | O 77% |
| 95 | 7.20 to 7.35 | 0.52 | 0.14 | 0.895 | O 76% |
| 96 | 7.31 to 7.47 | 0.56 | 0.13 | 0.891 | O 77% |
| 97 | 7.42 to 7.59 | 0.54 | 0.12 | 0.888 | O 74% |
| 98 | 7.48 to 7.82 | 0.36 | 0.17 | 0.885 | O 79% |
| 99 | 7.60 to 7.99 | 0.17 | 0.23 | 0.879 | O 80% |
| 100 | 7.89 to 8.15 | −0.05 | 0.18 | 0.874 | O 85% |
| 101 | 7.96 to 8.56 | 0.16 | 0.19 | 0.866 | O 85% |
| 102 | 8.37 to 8.88 | 0.07 | 0.20 | 0.856 | O 87% |
| 103 | 8.68 to 9.31 | 0.32 | 0.15 | 0.844 | O 85% |
| 104 | 8.95 to 9.66 | 0.28 | 0.18 | 0.834 | O 87% |
| 105 | 9.46 to 10.46 | 0.34 | 0.16 | 0.819 | O 90% |
| 106 | 9.78 to 10.75 | 0.40 | 0.05 | 0.805 | O 95% |
| 107 | 10.75 to 11.06 | 0.41 | 0.07 | 0.780 | O 88% |
| 108 | 10.77 to 11.11 | 0.40 | 0.10 | 0.778 | O 89% |
| 109 | 11.04 to 11.15 | 0.53 | 0.12 | 0.774 | O 90% |
| 110 | 11.10 to 11.20 | 0.53 | 0.07 | 0.772 | O 90% |
| 111 | 11.20 to 11.52 | 0.80 | 0.34 | 0.764 | O 91% |
| 112 | 11.45 to 11.53 | 0.38 | 0.24 | 0.760 | O 90% |
| 113 | 11.50 to 11.61 | 0.35 | 0.12 | 0.758 | O 90% |
| 114 | 11.54 to 11.63 | 0.36 | 0.14 | 0.757 | O 90% |
| 115 | 11.57 to 11.66 | 0.36 | 0.19 | 0.756 | O 90% |
| 116 | 11.61 to 11.78 | 0.63 | 0.32 | 0.753 | O 91% |
| 117 | 11.66 to 11.88 | 0.73 | 0.39 | 0.750 | O 92% |
| 118 | 11.76 to 11.94 | 0.71 | 0.31 | 0.748 | O 92% |
| 119 | 11.81 to 11.99 | 0.78 | 0.40 | 0.746 | O 93% |
| 120 | 11.86 to 12.03 | 0.84 | 0.47 | 0.744 | O 93% |
| 121 | 11.91 to 12.07 | 1.00 | 0.55 | 0.742 | O 94% |
| 122 | 11.95 to 12.14 | 0.67 | 0.41 | 0.740 | O 93% |
| 123 | 12.02 to 12.23 | 0.54 | 0.26 | 0.738 | O 93% |
| 124 | 12.18 to 12.28 | 0.56 | 0.29 | 0.734 | O 94% |
| 125 | 12.22 to 12.34 | 0.66 | 0.41 | 0.732 | O 93% |
| 126 | 12.28 to 12.46 | 1.33 | 0.21 | 0.728 | O 97% |
| 127 | 12.46 to 13.50 | 0.54 | 0.50 | 0.695 | O 83% |
| 128 | 13.40 to 13.53 | 0.22 | 0.05 | 0.689 | O 80% |
| 129 | 13.42 to 13.59 | 0.22 | 0.04 | 0.687 | O 79% |
| 130 | 13.50 to 13.68 | 0.24 | 0.05 | 0.684 | O 81% |
| 131 | 13.62 to 13.74 | 0.24 | 0.03 | 0.681 | O 81% |
| 132 | 13.70 to 13.83 | 0.23 | 0.05 | 0.677 | O 82% |
| 133 | 13.76 to 13.97 | 0.25 | 0.04 | 0.674 | O 82% |
| 134 | 13.83 to 14.08 | 0.23 | 0.04 | 0.670 | O 83% |
| 135 | 13.92 to 16.13 | 1.05 | 0.44 | 0.635 | O 91% |
| 136 | 15.23 to 16.50 | 1.21 | 0.05 | 0.593 | O 96% |
| 137 | 16.53 to 17.32 | 1.23 | 0.03 | 0.564 | O 97% |
| 138 | 16.80 to 17.88 | 1.16 | 0.02 | 0.542 | O 97% |
| 139 | 21.54 to 21.66 | 0.17 | 0.02 | 0.402 | O 83% |
| 140 | 21.58 to 21.71 | 0.16 | 0.02 | 0.401 | O 83% |
| 141 | 21.68 to 21.92 | 0.20 | 0.02 | 0.397 | O 83% |
| 142 | 21.72 to 22.32 | 0.17 | 0.04 | 0.390 | O 83% |
| 143 | 22.15 to 22.53 | 0.05 | 0.06 | 0.379 | O 83% |
| 144 | 22.30 to 22.56 | 0.06 | 0.04 | 0.377 | O 83% |
| 145 | 22.34 to 22.63 | 0.10 | 0.05 | 0.374 | O 83% |
| 146 | 22.50 to 22.70 | 0.14 | 0.06 | 0.371 | O 84% |
| 147 | 22.57 to 22.85 | 0.10 | 0.08 | 0.369 | O 83% |
| 148 | 22.68 to 23.04 | 0.06 | 0.07 | 0.365 | O 83% |
| 149 | 22.80 to 23.16 | 0.14 | 0.04 | 0.360 | O 83% |
| 150 | 22.88 to 23.22 | 0.11 | 0.07 | 0.357 | O 83% |
| 151 | 23.18 to 23.34 | 0.21 | 0.03 | 0.352 | O 82% |
| 152 | 23.26 to 23.55 | 0.17 | 0.04 | 0.349 | O 83% |
| 153 | 23.36 to 23.64 | 0.17 | 0.03 | 0.345 | O 82% |
| 154 | 23.43 to 24.01 | 0.16 | 0.03 | 0.340 | O 83% |
| 155 | 24.33 to 24.73 | 0.09 | 0.02 | 0.316 | O 89% |
| 156 | 24.65 to 24.84 | 0.13 | 0.01 | 0.310 | O 89% |
| 157 | 24.88 to 24.97 | 0.15 | 0.01 | 0.306 | O 89% |
| 158 | 25.02 to 25.11 | 0.22 | 0.05 | 0.302 | O 88% |
| 159 | 25.04 to 25.18 | 0.25 | 0.04 | 0.301 | O 89% |
| 160 | 25.10 to 25.24 | 0.25 | 0.03 | 0.300 | O 89% |
| 161 | 25.28 to 25.39 | 0.26 | 0.02 | 0.296 | O 88% |
| 162 | 25.32 to 25.56 | 0.28 | 0.03 | 0.293 | O 87% |

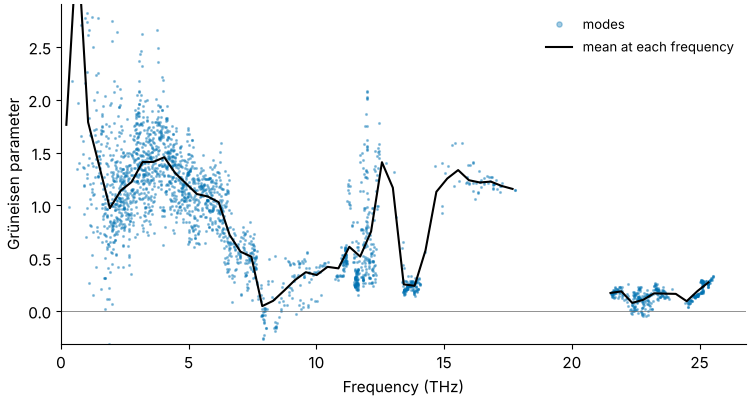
The volume Grüneisen parameters of 2,500 modes of S11 picked at random from the mesh, of which 18 lie outside the plot. A positive one softens as the crystal swells. Modes with a negative one hold 1.7% of the heat capacity at 300 K.

#### Expansion to first order

Warming at a fixed cell builds up a thermal pressure, positive in compression, whose slope with temperature is Σ c·γᵢ/V over the modes, where c is a mode's heat capacity. Letting the cell yield turns that into α = S·Σ c·γ/V. At 300 K, Cv = 2.4479 k per atom and V = 17.642 Å³ per atom, so Cv/V = 1.9157 MPa/K.

| Direction | γ, weighted by heat capacity | Thermal pressure's slope (MPa/K) | α (10⁻⁶/K) |
| --- | --- | --- | --- |
| xx | 1.251 | 2.396 | 15.88 |
| yy | 1.099 | 2.106 | 12.75 |
| zz | 0.611 | 1.171 | 9.62 |
| yz | 0.158 | 0.303 | 9.17 |
| xz | −0.113 | −0.216 | −3.09 |
| xy | −0.005 | −0.010 | −0.43 |

The first three add up to a volume coefficient of 38.3×10⁻⁶/K, and the shears are engineering strains. The tensor's principal values are 6.2, 15.0, 17.1×10⁻⁶/K. Zero-point motion alone swells the static cell by 0.60% in volume. The heat capacity at constant pressure adds T·V·α·C·α, which is 0.0305 k per atom at 300 K.

| T (K) | γ = αBV/Cv | α along a (10⁻⁶/K) | along b | along c | α volume | Volume over the static one (%) | Cp (J/(K mol of atoms)) |
| --- | --- | --- | --- | --- | --- | --- | --- |
| 30 | 1.038 | 3.23 | 2.91 | 0.86 | 7.07 | 0.608 | 2.796 |
| 40 | 0.986 | 4.99 | 4.24 | 1.49 | 10.77 | 0.617 | 4.487 |
| 50 | 0.967 | 6.57 | 5.46 | 2.28 | 14.34 | 0.630 | 6.094 |
| 75 | 0.939 | 9.47 | 7.76 | 4.24 | 21.49 | 0.675 | 9.417 |
| 100 | 0.910 | 11.31 | 9.22 | 5.73 | 26.28 | 0.735 | 11.888 |
| 125 | 0.883 | 12.57 | 10.20 | 6.77 | 29.55 | 0.805 | 13.799 |
| 150 | 0.859 | 13.48 | 10.91 | 7.51 | 31.91 | 0.882 | 15.333 |
| 200 | 0.820 | 14.69 | 11.83 | 8.50 | 35.03 | 1.050 | 17.663 |
| 250 | 0.792 | 15.42 | 12.39 | 9.15 | 36.97 | 1.231 | 19.350 |
| 300 | 0.771 | 15.88 | 12.75 | 9.61 | 38.25 | 1.419 | 20.606 |
| 350 | 0.756 | 16.19 | 13.00 | 9.95 | 39.14 | 1.613 | 21.557 |
| 400 | 0.744 | 16.40 | 13.18 | 10.20 | 39.78 | 1.810 | 22.288 |
| 450 | 0.736 | 16.55 | 13.31 | 10.40 | 40.26 | 2.010 | 22.860 |
| 500 | 0.729 | 16.66 | 13.40 | 10.55 | 40.61 | 2.212 | 23.315 |
| 600 | 0.720 | 16.80 | 13.53 | 10.76 | 41.10 | 2.621 | 23.990 |
| 700 | 0.714 | 16.90 | 13.62 | 10.90 | 41.42 | 3.034 | 24.465 |
| 800 | 0.710 | 16.96 | 13.67 | 10.99 | 41.63 | 3.449 | 24.823 |
| 900 | 0.708 | 17.00 | 13.71 | 11.06 | 41.77 | 3.866 | 25.106 |
| 1000 | 0.706 | 17.03 | 13.74 | 11.11 | 41.88 | 4.284 | 25.340 |

Under 30 K the mesh is too coarse for the few modes that count.

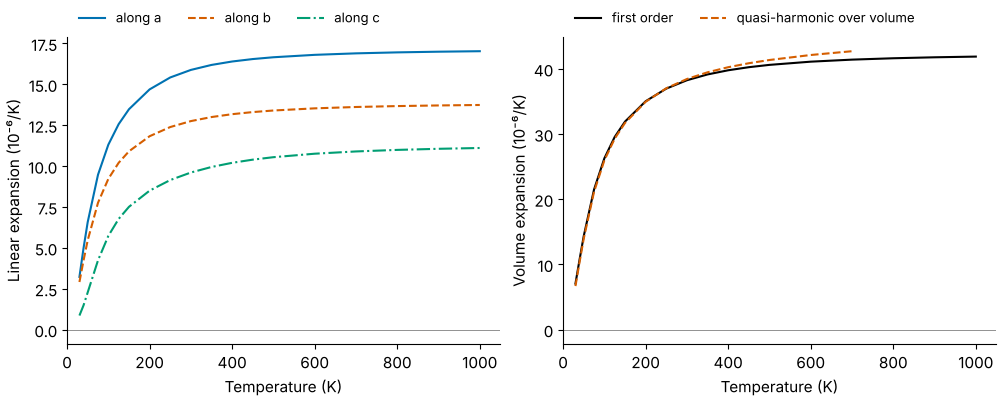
The coefficients of thermal expansion of S11, along the conventional cell's axes to first order (left) and of its volume (right). The quasi-harmonic curve ends where its least free energy leaves the volumes in the fit, or at 1,000 K.

#### The quasi-harmonic approximation over volume

At each of these volumes the cell's shape and the atoms were relaxed in the static potential, and the phonons were calculated again. Energies are in meV per atom, the static one being measured from the static minimum.

| Change (%) | Volume (Å³/atom) | Static energy | Static pressure (GPa) | Lowest mode (THz) | Mean (THz) | Phonons' free energy at 0 K | 300 K | 600 K | 900 K | In the fit |
| --- | --- | --- | --- | --- | --- | --- | --- | --- | --- | --- |
| −3.5 | 17.024 | 2.78 | 1.492 | 0.18 | 8.986 | 55.74 | 12.68 | −97.16 | −244.53 | yes |
| −2.0 | 17.289 | 0.88 | 0.815 | 0.19 | 8.921 | 55.34 | 11.81 | −98.76 | −246.87 | yes |
| −1.0 | 17.465 | 0.22 | 0.396 | 0.18 | 8.876 | 55.07 | 11.12 | −100.03 | −248.75 | yes |
| 0.0 | 17.642 | 0.00 | 0.000 | 0.18 | 8.836 | 54.82 | 10.56 | −101.06 | −250.27 | yes |
| 1.0 | 17.818 | 0.21 | −0.377 | 0.18 | 8.795 | 54.56 | 9.97 | −102.16 | −251.89 | yes |
| 2.0 | 17.994 | 0.82 | −0.735 | 0.17 | 8.756 | 54.32 | 9.37 | −103.27 | −253.52 | yes |
| 3.5 | 18.259 | 2.46 | −1.238 | 0.17 | 8.698 | 53.96 | 8.53 | −104.82 | −255.81 | yes |
| 5.0 | 18.524 | 4.90 | −1.719 | 0.26i | 8.641 | 53.61 | 7.72 | −106.30 | −257.98 | no |
| 7.0 | 18.876 | 8.54 | −2.255 | 0.17 | 8.587 | 53.27 | 7.03 | −107.56 | −259.85 | no |
| 9.5 | 19.317 | 15.69 | −2.930 | 0.19i | 8.493 | 52.68 | 5.48 | −110.45 | −264.12 | no |

Modes that are imaginary or under 0.1 THz are left out of the sums, and take their entropy with them. So the fit uses the longest run of volumes round the static one in which a real lowest mode keeps a third of its frequency, the share that is left out changes by under 0.05%, the cell relaxed, and the results lie on smooth curves.

The static energy is fitted by a third-order Birch–Murnaghan curve, which gives the calculated pressures within 0.01 GPa, and the phonons' free energy by a parabola, which misses it at 300 K by at most 0.045 meV per atom. Their sum F is least at the equilibrium volume. There B = V·∂²F/∂V², α = (∂s/∂V)/B with s the entropy, and Cp = Cv + T·V·B·α².

| T (K) | Volume (Å³/atom) | B (GPa) | α volume (10⁻⁶/K) | The same to first order | Cp (J/(K mol of atoms)) |
| --- | --- | --- | --- | --- | --- |
| 0 | 17.7468 | 38.3 | 0.0 | 0.0 | 0.000 |
| 50 | 17.7517 | 38.2 | 14.0 | 14.3 | 6.134 |
| 75 | 17.7598 | 38.2 | 21.1 | 21.5 | 9.456 |
| 100 | 17.7703 | 38.1 | 26.0 | 26.3 | 11.919 |
| 125 | 17.7826 | 38.0 | 29.3 | 29.6 | 13.821 |
| 150 | 17.7962 | 37.9 | 31.7 | 31.9 | 15.346 |
| 200 | 17.8262 | 37.7 | 35.0 | 35.0 | 17.658 |
| 250 | 17.8583 | 37.4 | 37.0 | 37.0 | 19.328 |
| 300 | 17.8919 | 37.2 | 38.4 | 38.3 | 20.567 |
| 350 | 17.9268 | 37.0 | 39.5 | 39.1 | 21.501 |
| 400 | 17.9626 | 36.8 | 40.3 | 39.8 | 22.215 |
| 450 | 17.9990 | 36.6 | 40.9 | 40.3 | 22.771 |
| 500 | 18.0361 | 36.3 | 41.4 | 40.6 | 23.210 |
| 600 | 18.1117 | 35.9 | 42.1 | 41.1 | 23.855 |
| 700 | 18.1886 | 35.5 | 42.7 | 41.4 | 24.302 |

By 800 K the least free energy has left the volumes in the fit, and no value is given.

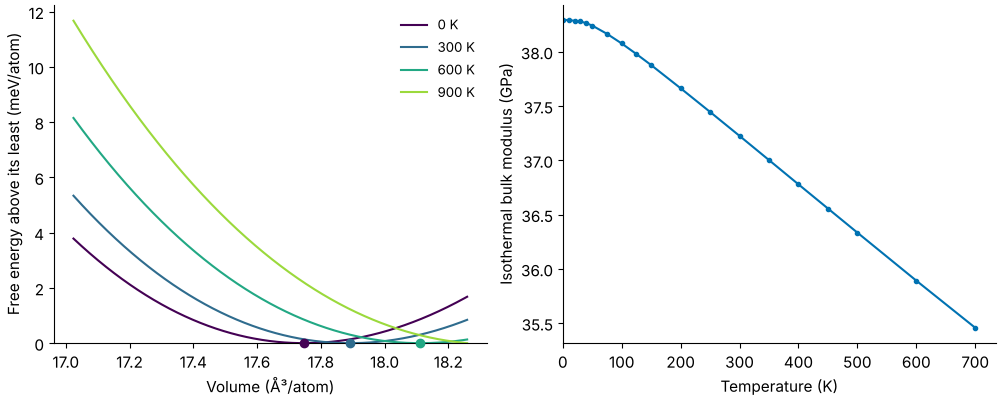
The fitted quasi-harmonic free energy of S11 against volume, each curve measured from its own lowest value, with a dot on each minimum that lies inside the range (left). The bulk modulus is the curvature at the minimum (right).

#### Error bars

The first-order calculation was repeated with a supercell of 1026 atoms, a mesh of 6×6×4 and strains of ±1.0%. Its lowest mode is 0.25 THz. At 300 K the two runs give the following.

| Run | α along a (10⁻⁶/K) | along b | along c | α volume | γ = αBV/Cv | Static B (GPa) | Cp (J/(K mol of atoms)) | Entropy (J/(K mol of atoms)) |
| --- | --- | --- | --- | --- | --- | --- | --- | --- |
| Main | 15.88 | 12.75 | 9.61 | 38.25 | 0.77 | 38.61 | 20.61 | 27.54 |
| Repeated | 15.35 | 13.69 | 7.87 | 36.87 | 0.74 | 38.65 | 20.61 | 27.55 |

The fit over volume was repeated without an outer volume.

| Fit | B (GPa) | α volume (10⁻⁶/K) |
| --- | --- | --- |
| All volumes | 37.22 | 38.44 |
| Without the smallest | 37.99 | 37.49 |
| Without the largest | 36.75 | 39.71 |

| Value | Source | Arithmetic | Change |
| --- | --- | --- | --- |
| Volume expansion, first order (10⁻⁶/K) | supercell, mesh and strain | 36.87 − 38.25 | −1.38 |
| Volume expansion, first order (10⁻⁶/K) | the two theories | 38.44 − 38.25 | 0.19 |
| Volume expansion, quasi-harmonic over volume (10⁻⁶/K) | the two theories | 38.25 − 38.44 | −0.19 |
| Volume expansion, quasi-harmonic over volume (10⁻⁶/K) | the fit's range | 39.71 − 38.44 | 1.27 |
| Grüneisen parameter, αBV/Cv | supercell, mesh and strain | 0.74 − 0.77 | −0.03 |
| Grüneisen parameter, αBV/Cv | the two theories | 0.19 × 0.0202, which is BV/Cv in 10⁶ K | 0.00 |
| Cp (J/(K mol of atoms)) | supercell, mesh and strain | 20.61 − 20.61 | 0.00 |
| Cp (J/(K mol of atoms)) | the expansion's bar | 2 × 1.39/38.25 × 0.25, which is Cp − Cv | 0.02 |
| Vibrational entropy (J/(K mol of atoms)) | supercell, mesh and strain | 27.55 − 27.54 | 0.01 |
| Static bulk modulus (GPa) | supercell, mesh and strain | 38.65 − 38.61 | 0.04 |
| Bulk modulus, quasi-harmonic over volume (GPa) | the fit's range | 37.99 − 37.22 | 0.77 |

A value's bar is the root of the sum of the squares of its changes, and at least one in the last place that is printed.

### The polymorph's values

| At 300 K | Value | Error bar | The bar covers |
| --- | --- | --- | --- |
| Volume expansion, first order (10⁻⁶/K) | 38.3 | ±1.4 | supercell, mesh and strain; the two theories |
| Volume expansion, quasi-harmonic over volume (10⁻⁶/K) | 38.4 | ±1.3 | the two theories; the fit's range |
| Grüneisen parameter, αBV/Cv | 0.77 | ±0.03 | supercell, mesh and strain; the two theories |
| Cp (J/(K mol of atoms)) | 20.61 | ±0.02 | supercell, mesh and strain; the expansion's bar |
| Vibrational entropy (J/(K mol of atoms)) | 27.54 | ±0.01 | supercell, mesh and strain |
| Static bulk modulus (GPa) | 38.6 | ±0.1 | supercell, mesh and strain |
| Bulk modulus, quasi-harmonic over volume (GPa) | 37.2 | ±0.8 | the fit's range |
| Cp (J/(g K)) | 0.356 | ±0.001 | supercell, mesh and strain; the expansion's bar |
| Debye temperature of the hot limit, from the mean square frequency (K) | 706 | not calculated | nothing |

The linear expansion of S11 at 300 K, to first order and in 10⁻⁶/K, is:

| Run | Along a | Along b | Along c | Least principal value | Middle | Greatest |
| --- | --- | --- | --- | --- | --- | --- |
| Main | 15.9 | 12.8 | 9.6 | 6.2 | 15.0 | 17.1 |
| Repeated with other settings | 15.4 | 13.7 | 7.9 | 3.6 | 16.0 | 17.3 |

As a test, six supercells were drawn from the harmonic phonons' own distribution of displacements, with zero-point motion. This is the rms force that the harmonic constants miss in them, as a share of the whole, at the first of 100, 300 and 600 K where it passes 40%. The test's supercell is smaller than the phonons', and has harmonic constants of its own. A large share need not shift an element's mean frequency much.

| T (K) | All atoms of S11 | O | Se | Ba | Eu |
| --- | --- | --- | --- | --- | --- |
| 600 | 45% | 49% | 38% | 55% | 33% |

No bar covers anharmonicity beyond the quasi-harmonic level or the functional's error. With the force constants interpolated between the supercell's own wave vectors, S11 has imaginary modes down to 0.13i THz, which are left out of any sum that meets them. At q = (0, 1/8, 0) in the conventional cell's reciprocal axes, interpolation gives 0.13i THz, and a supercell that holds that wave vector gives 0.25 THz. So that mode is an artefact of the interpolation. The potential has no spins, so magnetic order, its heat capacity and its coupling to the lattice are left out. In S11 45% of the rms force at 600 K isn't harmonic, so its values at that temperature and above are rough. No separate long-range electric term is added to the phonons, so the splitting of longitudinal from transverse optical modes is missing at Γ and rough near it. Values above room temperature assume that the phase survives.

## Thermal conductivity of the lattice of polymorph S11

The phonons here are calculated in the learned interatomic potential that was used for the structure search.

Phonons carry heat in two ways. Each mode travels as a particle until it is scattered, which gives κ = Σ c·v·v·τ/V from its heat capacity c, group velocity v and lifetime τ. Where branches lie closer together than their widths, heat also passes between them like a wave. That second part, the coherence, comes from the terms of the Green–Kubo formula that join two different branches at one wave vector, each weighted by a Lorentzian of their difference in frequency with the sum of their widths. It is negligible in simple crystals, but its share grows with temperature, and it can dominate in large or soft cells. Both need the modes' widths, and so the cubic part of the energy.

### Polymorph S11

The structure (54 atoms in the primitive cell) is at rest in the potential, and its harmonic constants come from a supercell of 2106 atoms.

#### How anharmonic it is

Six supercells were drawn at each temperature from the harmonic phonons' own distribution of displacements, with zero-point motion and without modes under 0.3 THz. The measure is the rms of the force that the harmonic constants miss, over the rms of the whole force. The test's supercell is smaller than the phonons', and has harmonic constants of its own. Perturbation theory is taken here to be rough where that passes 0.4.

| T (K) | All atoms | O | Se | Ba | Eu |
| --- | --- | --- | --- | --- | --- |
| 100 | 0.196 | 0.193 | 0.199 | 0.222 | 0.190 |
| 300 | 0.293 | 0.306 | 0.270 | 0.347 | 0.240 |
| 600 | 0.454 | 0.488 | 0.383 | 0.546 | 0.330 |

#### Third-order force constants

Each atom of the primitive cell was moved by ±0.03 Å along each axis, together with each atom within 5.69 Å of it, in a supercell of 108 atoms. That took 85,680 supercells. From the force F on a third atom, Φ = −[F(+,+) − F(+,−) − F(−,+) + F(−,−)]/(4h²), where h is the step. The constants were kept for the 55,302 ordered sets of three atoms, the first in the primitive cell, that all lie within that range of one another. They should not depend on the order of the three, and averaging over the orders changed them by 0.32%. They should also sum to zero over any one atom, since moving the whole crystal costs nothing. The cut-off breaks that rule slightly, and restoring it changed them by 0.51%.

#### Widths

A mode decays into two others, or merges with one, at a rate given by the golden rule, and its width is that rate over 2π. The sum runs over a mesh of 100 wave vectors, of which 51 are distinct, with tetrahedra for the conservation of energy. Natural isotopes add a width that doesn't depend on temperature. Widths here are full widths in THz, and a lifetime is τ = 1/(2π × width). These are the optical modes at Γ. The rule fails for a mode that is wider than its frequency, and overstates the isotopes' width in a flat branch. No separate long-range electric term is added to the phonons, so the splitting of longitudinal from transverse optical modes is missing at Γ and rough near it.

| Mode | THz | Width at 100 K | 300 K | 600 K | From isotopes | Lifetime at 300 K (ps) |
| --- | --- | --- | --- | --- | --- | --- |
| 4 | 0.71 | 0.0672 | 0.2300 | 0.4669 | 0.0000 | 0.692 |
| 5 | 1.16 | 0.0464 | 0.1575 | 0.3194 | 0.0000 | 1.01 |
| 6 | 1.33 | 0.0393 | 0.1328 | 0.2690 | 0.0001 | 1.20 |
| 7 | 1.43 | 0.0734 | 0.2496 | 0.5058 | 0.0000 | 0.638 |
| 8 | 1.52 | 0.0362 | 0.1169 | 0.2360 | 0.0001 | 1.36 |
| 9 | 1.58 | 0.0267 | 0.0961 | 0.1963 | 0.0001 | 1.65 |
| 10 | 1.64 | 0.0170 | 0.0577 | 0.1171 | 0.0001 | 2.75 |
| 11 | 1.71 | 0.0271 | 0.0963 | 0.1964 | 0.0001 | 1.65 |
| 12 | 1.82 | 0.0295 | 0.1024 | 0.2081 | 0.0002 | 1.55 |
| 13 | 1.91 | 0.0321 | 0.1117 | 0.2274 | 0.0001 | 1.42 |
| 14 | 1.94 | 0.0455 | 0.1553 | 0.3153 | 0.0002 | 1.02 |
| 15 | 2.02 | 0.0250 | 0.0853 | 0.1732 | 0.0002 | 1.86 |
| 16 | 2.03 | 0.0280 | 0.0990 | 0.2020 | 0.0002 | 1.60 |
| 17 | 2.08 | 0.0239 | 0.0826 | 0.1681 | 0.0002 | 1.92 |
| 18 | 2.17 | 0.0242 | 0.0837 | 0.1701 | 0.0002 | 1.90 |
| 19 | 2.22 | 0.0538 | 0.1815 | 0.3680 | 0.0003 | 0.875 |
| 20 | 2.30 | 0.0446 | 0.1568 | 0.3195 | 0.0003 | 1.01 |
| 21 | 2.33 | 0.0431 | 0.1531 | 0.3120 | 0.0002 | 1.04 |
| 22 | 2.35 | 0.0358 | 0.1232 | 0.2503 | 0.0002 | 1.29 |
| 23 | 2.40 | 0.0355 | 0.1279 | 0.2612 | 0.0005 | 1.24 |
| 24 | 2.50 | 0.0264 | 0.0938 | 0.1914 | 0.0002 | 1.69 |
| 25 | 2.55 | 0.0315 | 0.1100 | 0.2239 | 0.0005 | 1.44 |
| 26 | 2.58 | 0.0408 | 0.1402 | 0.2850 | 0.0005 | 1.13 |
| 27 | 2.65 | 0.0403 | 0.1363 | 0.2765 | 0.0005 | 1.16 |
| 28 | 2.73 | 0.0390 | 0.1312 | 0.2662 | 0.0004 | 1.21 |
| 29 | 2.80 | 0.0722 | 0.2570 | 0.5249 | 0.0004 | 0.618 |
| 30 | 2.83 | 0.0284 | 0.1056 | 0.2169 | 0.0002 | 1.50 |
| 31 | 2.86 | 0.0463 | 0.1544 | 0.3131 | 0.0004 | 1.03 |
| 32 | 2.89 | 0.0649 | 0.2252 | 0.4582 | 0.0003 | 0.706 |
| 33 | 2.93 | 0.0328 | 0.1127 | 0.2289 | 0.0005 | 1.41 |
| 34 | 2.95 | 0.0413 | 0.1374 | 0.2783 | 0.0006 | 1.15 |
| 35 | 3.00 | 0.0646 | 0.2120 | 0.4287 | 0.0006 | 0.749 |
| 36 | 3.01 | 0.0595 | 0.1970 | 0.3989 | 0.0009 | 0.804 |
| 37 | 3.08 | 0.0512 | 0.1730 | 0.3509 | 0.0005 | 0.917 |
| 38 | 3.09 | 0.0505 | 0.1738 | 0.3532 | 0.0004 | 0.914 |
| 39 | 3.22 | 0.0461 | 0.1564 | 0.3177 | 0.0005 | 1.01 |
| 40 | 3.26 | 0.0467 | 0.1525 | 0.3083 | 0.0004 | 1.04 |
| 41 | 3.32 | 0.0233 | 0.0775 | 0.1572 | 0.0004 | 2.04 |
| 42 | 3.36 | 0.0434 | 0.1442 | 0.2920 | 0.0006 | 1.10 |
| 43 | 3.38 | 0.0585 | 0.1881 | 0.3795 | 0.0003 | 0.845 |
| 44 | 3.40 | 0.0561 | 0.1836 | 0.3716 | 0.0007 | 0.864 |
| 45 | 3.46 | 0.0341 | 0.1109 | 0.2243 | 0.0009 | 1.42 |
| 46 | 3.47 | 0.0440 | 0.1449 | 0.2933 | 0.0006 | 1.09 |
| 47 | 3.59 | 0.0493 | 0.1622 | 0.3286 | 0.0005 | 0.979 |
| 48 | 3.66 | 0.0971 | 0.3031 | 0.6098 | 0.0006 | 0.524 |
| 49 | 3.77 | 0.0533 | 0.1707 | 0.3449 | 0.0009 | 0.927 |
| 50 | 3.85 | 0.0712 | 0.2213 | 0.4454 | 0.0018 | 0.713 |
| 51 | 3.86 | 0.0544 | 0.1773 | 0.3584 | 0.0011 | 0.892 |
| 52 | 3.97 | 0.0917 | 0.2821 | 0.5667 | 0.0009 | 0.562 |
| 53 | 4.00 | 0.0781 | 0.2507 | 0.5061 | 0.0007 | 0.633 |
| 54 | 4.04 | 0.0773 | 0.2423 | 0.4882 | 0.0004 | 0.656 |
| 55 | 4.11 | 0.0902 | 0.2902 | 0.5861 | 0.0008 | 0.547 |
| 56 | 4.16 | 0.0996 | 0.3085 | 0.6211 | 0.0007 | 0.515 |
| 57 | 4.26 | 0.0792 | 0.2466 | 0.4974 | 0.0021 | 0.640 |
| 58 | 4.34 | 0.0665 | 0.2044 | 0.4112 | 0.0012 | 0.774 |
| 59 | 4.38 | 0.0553 | 0.1687 | 0.3387 | 0.0015 | 0.935 |
| 60 | 4.39 | 0.0832 | 0.2571 | 0.5170 | 0.0012 | 0.616 |
| 61 | 4.43 | 0.0717 | 0.2256 | 0.4555 | 0.0021 | 0.699 |
| 62 | 4.53 | 0.0977 | 0.2964 | 0.5961 | 0.0013 | 0.535 |
| 63 | 4.59 | 0.1002 | 0.3081 | 0.6193 | 0.0012 | 0.515 |
| 64 | 4.62 | 0.1190 | 0.3724 | 0.7518 | 0.0012 | 0.426 |
| 65 | 4.74 | 0.0586 | 0.1767 | 0.3546 | 0.0037 | 0.882 |
| 66 | 4.80 | 0.0919 | 0.2819 | 0.5683 | 0.0016 | 0.561 |
| 67 | 4.96 | 0.0807 | 0.2511 | 0.5078 | 0.0014 | 0.630 |
| 68 | 4.96 | 0.0874 | 0.2631 | 0.5283 | 0.0019 | 0.601 |
| 69 | 4.97 | 0.1060 | 0.3213 | 0.6460 | 0.0006 | 0.494 |
| 70 | 5.11 | 0.0788 | 0.2694 | 0.5575 | 0.0005 | 0.590 |
| 71 | 5.15 | 0.0866 | 0.2821 | 0.5799 | 0.0007 | 0.563 |
| 72 | 5.24 | 0.0866 | 0.2578 | 0.5182 | 0.0006 | 0.616 |
| 73 | 5.26 | 0.1081 | 0.3293 | 0.6636 | 0.0007 | 0.482 |
| 74 | 5.37 | 0.1159 | 0.3533 | 0.7157 | 0.0003 | 0.450 |
| 75 | 5.42 | 0.0780 | 0.2466 | 0.5020 | 0.0026 | 0.639 |
| 76 | 5.53 | 0.1071 | 0.3237 | 0.6520 | 0.0024 | 0.488 |
| 77 | 5.69 | 0.1161 | 0.3564 | 0.7191 | 0.0014 | 0.445 |
| 78 | 5.72 | 0.1107 | 0.3389 | 0.6847 | 0.0013 | 0.468 |
| 79 | 5.81 | 0.0965 | 0.2958 | 0.5984 | 0.0020 | 0.534 |
| 80 | 5.93 | 0.1108 | 0.3315 | 0.6683 | 0.0014 | 0.478 |
| 81 | 5.99 | 0.0994 | 0.3101 | 0.6306 | 0.0006 | 0.512 |
| 82 | 6.03 | 0.1160 | 0.3651 | 0.7402 | 0.0005 | 0.435 |
| 83 | 6.06 | 0.1168 | 0.3550 | 0.7168 | 0.0011 | 0.447 |
| 84 | 6.21 | 0.0694 | 0.2181 | 0.4439 | 0.0005 | 0.728 |
| 85 | 6.31 | 0.1326 | 0.3935 | 0.7919 | 0.0005 | 0.404 |
| 86 | 6.34 | 0.1271 | 0.3713 | 0.7446 | 0.0009 | 0.428 |
| 87 | 6.39 | 0.1003 | 0.3067 | 0.6196 | 0.0007 | 0.518 |
| 88 | 6.43 | 0.1584 | 0.4889 | 0.9873 | 0.0009 | 0.325 |
| 89 | 6.46 | 0.1080 | 0.3295 | 0.6651 | 0.0007 | 0.482 |
| 90 | 6.49 | 0.1012 | 0.2964 | 0.5947 | 0.0008 | 0.536 |
| 91 | 6.64 | 0.1184 | 0.3560 | 0.7178 | 0.0005 | 0.446 |
| 92 | 6.68 | 0.1695 | 0.5058 | 1.0152 | 0.0008 | 0.314 |
| 93 | 7.05 | 0.1191 | 0.3485 | 0.6992 | 0.0008 | 0.456 |
| 94 | 7.07 | 0.1096 | 0.3182 | 0.6376 | 0.0001 | 0.500 |
| 95 | 7.21 | 0.1116 | 0.3310 | 0.6659 | 0.0004 | 0.480 |
| 96 | 7.33 | 0.1512 | 0.4414 | 0.8852 | 0.0000 | 0.361 |
| 97 | 7.52 | 0.1344 | 0.3859 | 0.7730 | 0.0017 | 0.411 |
| 98 | 7.53 | 0.1062 | 0.3126 | 0.6286 | 0.0008 | 0.508 |
| 99 | 7.67 | 0.1459 | 0.4082 | 0.8193 | 0.0011 | 0.389 |
| 100 | 7.88 | 0.1471 | 0.4069 | 0.8130 | 0.0007 | 0.390 |
| 101 | 7.97 | 0.1529 | 0.4365 | 0.8760 | 0.0034 | 0.362 |
| 102 | 8.37 | 0.1798 | 0.4813 | 0.9562 | 0.0012 | 0.330 |
| 103 | 8.93 | 0.1747 | 0.4648 | 0.9203 | 0.0008 | 0.342 |
| 104 | 9.33 | 0.1600 | 0.4021 | 0.7908 | 0.0014 | 0.394 |
| 105 | 9.85 | 0.1962 | 0.4870 | 0.9572 | 0.0002 | 0.327 |
| 106 | 10.48 | 0.1518 | 0.3589 | 0.6992 | 0.0001 | 0.443 |
| 107 | 10.73 | 0.0513 | 0.1399 | 0.2796 | 0.0000 | 1.14 |
| 108 | 10.79 | 0.0463 | 0.1201 | 0.2388 | 0.0002 | 1.32 |
| 109 | 11.11 | 0.0741 | 0.2560 | 0.5352 | 0.0082 | 0.603 |
| 110 | 11.14 | 0.0429 | 0.1058 | 0.2093 | 0.0090 | 1.39 |
| 111 | 11.20 | 0.0684 | 0.2171 | 0.4487 | 0.0001 | 0.733 |
| 112 | 11.49 | 0.0673 | 0.1653 | 0.3283 | 0.0042 | 0.939 |
| 113 | 11.51 | 0.0581 | 0.1363 | 0.2671 | 0.0088 | 1.10 |
| 114 | 11.55 | 0.0547 | 0.1339 | 0.2659 | 0.0084 | 1.12 |
| 115 | 11.60 | 0.0632 | 0.1606 | 0.3188 | 0.0088 | 0.940 |
| 116 | 11.67 | 0.1050 | 0.2458 | 0.4819 | 0.0033 | 0.639 |
| 117 | 11.72 | 0.1048 | 0.4686 | 1.0143 | 0.0045 | 0.336 |
| 118 | 11.77 | 0.0891 | 0.2000 | 0.3890 | 0.0035 | 0.782 |
| 119 | 11.79 | 0.0829 | 0.2149 | 0.4298 | 0.0047 | 0.725 |
| 120 | 11.92 | 0.1008 | 0.2412 | 0.4747 | 0.0037 | 0.650 |
| 121 | 11.93 | 0.0806 | 0.2579 | 0.5344 | 0.0045 | 0.607 |
| 122 | 11.94 | 0.0812 | 0.1894 | 0.3710 | 0.0047 | 0.820 |
| 123 | 12.05 | 0.0634 | 0.1555 | 0.3064 | 0.0034 | 1.00 |
| 124 | 12.18 | 0.0843 | 0.2075 | 0.4096 | 0.0007 | 0.764 |
| 125 | 12.32 | 0.0980 | 0.3865 | 0.8208 | 0.0041 | 0.407 |
| 126 | 12.34 | 0.0889 | 0.2270 | 0.4522 | 0.0018 | 0.696 |
| 127 | 12.45 | 0.1129 | 0.3292 | 0.6727 | 0.0091 | 0.470 |
| 128 | 13.39 | 0.0354 | 0.0805 | 0.1568 | 0.0047 | 1.87 |
| 129 | 13.42 | 0.0208 | 0.0512 | 0.1011 | 0.0120 | 2.52 |
| 130 | 13.52 | 0.0240 | 0.0556 | 0.1088 | 0.0136 | 2.30 |
| 131 | 13.65 | 0.0427 | 0.0995 | 0.1966 | 0.0127 | 1.42 |
| 132 | 13.71 | 0.0370 | 0.0821 | 0.1589 | 0.0076 | 1.77 |
| 133 | 13.78 | 0.0369 | 0.0853 | 0.1673 | 0.0134 | 1.61 |
| 134 | 13.83 | 0.0505 | 0.1214 | 0.2411 | 0.0087 | 1.22 |
| 135 | 13.94 | 0.0392 | 0.1073 | 0.2216 | 0.0169 | 1.28 |
| 136 | 16.09 | 0.3443 | 0.6719 | 1.2584 | 0.0029 | 0.236 |
| 137 | 16.89 | 0.3850 | 0.7279 | 1.3538 | 0.0048 | 0.217 |
| 138 | 17.90 | 0.3831 | 0.6865 | 1.2638 | 0.0000 | 0.232 |
| 139 | 21.57 | 0.0726 | 0.1855 | 0.3686 | 0.0311 | 0.734 |
| 140 | 21.58 | 0.0773 | 0.1850 | 0.3634 | 0.0405 | 0.706 |
| 141 | 21.68 | 0.0649 | 0.1575 | 0.3100 | 0.0079 | 0.962 |
| 142 | 21.70 | 0.0840 | 0.1977 | 0.3873 | 0.0068 | 0.778 |
| 143 | 22.13 | 0.0404 | 0.1127 | 0.2279 | 0.0030 | 1.38 |
| 144 | 22.40 | 0.0520 | 0.1362 | 0.2712 | 0.0191 | 1.02 |
| 145 | 22.45 | 0.0459 | 0.1560 | 0.3239 | 0.0212 | 0.898 |
| 146 | 22.49 | 0.0398 | 0.1327 | 0.2752 | 0.0245 | 1.01 |
| 147 | 22.61 | 0.0748 | 0.1706 | 0.3303 | 0.0305 | 0.791 |
| 148 | 22.86 | 0.0445 | 0.1334 | 0.2704 | 0.0100 | 1.11 |
| 149 | 22.94 | 0.0423 | 0.1183 | 0.2373 | 0.0134 | 1.21 |
| 150 | 23.03 | 0.0416 | 0.1132 | 0.2260 | 0.0101 | 1.29 |
| 151 | 23.24 | 0.0417 | 0.1062 | 0.2091 | 0.0234 | 1.23 |
| 152 | 23.24 | 0.0420 | 0.1038 | 0.2031 | 0.0588 | 0.979 |
| 153 | 23.38 | 0.0431 | 0.1104 | 0.2173 | 0.0368 | 1.08 |
| 154 | 23.42 | 0.0452 | 0.1203 | 0.2379 | 0.0351 | 1.02 |
| 155 | 24.31 | 0.0643 | 0.1451 | 0.2751 | 0.0000 | 1.10 |
| 156 | 24.67 | 0.0822 | 0.1814 | 0.3414 | 0.0110 | 0.827 |
| 157 | 24.93 | 0.0636 | 0.1360 | 0.2542 | 0.0794 | 0.739 |
| 158 | 25.11 | 0.0696 | 0.1499 | 0.2805 | 0.0797 | 0.693 |
| 159 | 25.12 | 0.1138 | 0.2411 | 0.4494 | 0.0492 | 0.548 |
| 160 | 25.24 | 0.0693 | 0.1447 | 0.2689 | 0.0000 | 1.10 |
| 161 | 25.27 | 0.0497 | 0.1014 | 0.1876 | 0.0000 | 1.57 |
| 162 | 25.36 | 0.0604 | 0.1198 | 0.2202 | 0.0562 | 0.904 |

Over the whole mesh at 300 K, with the branches numbered by frequency and the means weighted by heat capacity:

| Branch | Mean THz | Heat capacity (kJ/(m³ K)) | Mean speed (km/s) | Mean width (THz) | Particle conductivity (mW/(m K)) |
| --- | --- | --- | --- | --- | --- |
| 1 | 0.81 | 14.3 | 1.433 | 0.0628 | 94.8 |
| 2 | 0.95 | 14.3 | 1.267 | 0.0632 | 40.9 |
| 3 | 1.07 | 14.3 | 1.176 | 0.0840 | 18.7 |
| 4 | 1.20 | 14.4 | 1.143 | 0.0705 | 30.4 |
| 5 | 1.32 | 14.4 | 0.790 | 0.0775 | 8.0 |
| 6 | 1.42 | 14.4 | 0.717 | 0.0804 | 7.0 |
| 7 | 1.50 | 14.4 | 0.663 | 0.0920 | 5.6 |
| 8 | 1.60 | 14.4 | 0.496 | 0.1051 | 2.7 |
| 9 | 1.67 | 14.4 | 0.545 | 0.0928 | 3.5 |
| 10 | 1.73 | 14.4 | 0.421 | 0.0925 | 2.1 |
| 11 | 1.78 | 14.4 | 0.424 | 0.0952 | 2.2 |
| 12 | 1.85 | 14.4 | 0.460 | 0.1005 | 2.3 |
| 13 | 1.92 | 14.4 | 0.430 | 0.1092 | 1.7 |
| 14 | 1.98 | 14.4 | 0.413 | 0.1205 | 1.5 |
| 15 | 2.03 | 14.4 | 0.409 | 0.1170 | 1.5 |
| 16 | 2.08 | 14.4 | 0.413 | 0.1114 | 1.4 |
| 17 | 2.13 | 14.4 | 0.414 | 0.1180 | 1.4 |
| 18 | 2.18 | 14.3 | 0.382 | 0.1264 | 1.1 |
| 19 | 2.23 | 14.3 | 0.362 | 0.1242 | 1.1 |
| 20 | 2.28 | 14.3 | 0.315 | 0.1184 | 0.8 |
| 21 | 2.32 | 14.3 | 0.334 | 0.1143 | 1.0 |
| 22 | 2.37 | 14.3 | 0.385 | 0.1146 | 1.2 |
| 23 | 2.42 | 14.3 | 0.390 | 0.1212 | 1.2 |
| 24 | 2.47 | 14.3 | 0.374 | 0.1226 | 1.1 |
| 25 | 2.52 | 14.3 | 0.354 | 0.1230 | 1.0 |
| 26 | 2.58 | 14.3 | 0.382 | 0.1323 | 1.0 |
| 27 | 2.63 | 14.3 | 0.302 | 0.1413 | 0.7 |
| 28 | 2.69 | 14.3 | 0.324 | 0.1497 | 0.7 |
| 29 | 2.74 | 14.3 | 0.319 | 0.1569 | 0.6 |
| 30 | 2.80 | 14.3 | 0.347 | 0.1576 | 0.7 |
| 31 | 2.86 | 14.2 | 0.307 | 0.1705 | 0.5 |
| 32 | 2.92 | 14.2 | 0.362 | 0.1700 | 0.7 |
| 33 | 2.96 | 14.2 | 0.311 | 0.1671 | 0.5 |
| 34 | 3.00 | 14.2 | 0.320 | 0.1808 | 0.6 |
| 35 | 3.05 | 14.2 | 0.339 | 0.1904 | 0.6 |
| 36 | 3.10 | 14.2 | 0.391 | 0.1970 | 0.8 |
| 37 | 3.15 | 14.2 | 0.404 | 0.2029 | 0.8 |
| 38 | 3.21 | 14.2 | 0.389 | 0.1994 | 0.7 |
| 39 | 3.27 | 14.2 | 0.463 | 0.1875 | 1.1 |
| 40 | 3.32 | 14.2 | 0.436 | 0.1718 | 1.1 |
| 41 | 3.38 | 14.1 | 0.486 | 0.1745 | 1.2 |
| 42 | 3.42 | 14.1 | 0.422 | 0.1643 | 1.0 |
| 43 | 3.47 | 14.1 | 0.405 | 0.1760 | 0.9 |
| 44 | 3.52 | 14.1 | 0.465 | 0.1794 | 1.3 |
| 45 | 3.57 | 14.1 | 0.498 | 0.1741 | 1.5 |
| 46 | 3.62 | 14.1 | 0.499 | 0.1755 | 1.3 |
| 47 | 3.69 | 14.1 | 0.629 | 0.1752 | 2.2 |
| 48 | 3.76 | 14.1 | 0.620 | 0.1924 | 1.9 |
| 49 | 3.82 | 14.1 | 0.560 | 0.1971 | 1.7 |
| 50 | 3.88 | 14.0 | 0.414 | 0.2155 | 0.8 |
| 51 | 3.94 | 14.0 | 0.416 | 0.2387 | 0.7 |
| 52 | 3.99 | 14.0 | 0.484 | 0.2287 | 1.0 |
| 53 | 4.05 | 14.0 | 0.384 | 0.2275 | 0.6 |
| 54 | 4.11 | 14.0 | 0.472 | 0.2439 | 0.8 |
| 55 | 4.17 | 14.0 | 0.415 | 0.2576 | 0.6 |
| 56 | 4.22 | 14.0 | 0.418 | 0.2430 | 0.7 |
| 57 | 4.27 | 13.9 | 0.457 | 0.2494 | 0.7 |
| 58 | 4.33 | 13.9 | 0.448 | 0.2496 | 0.8 |
| 59 | 4.38 | 13.9 | 0.348 | 0.2335 | 0.5 |
| 60 | 4.42 | 13.9 | 0.337 | 0.2335 | 0.5 |
| 61 | 4.47 | 13.9 | 0.386 | 0.2429 | 0.6 |
| 62 | 4.52 | 13.9 | 0.436 | 0.2728 | 0.7 |
| 63 | 4.61 | 13.9 | 0.529 | 0.2561 | 1.0 |
| 64 | 4.67 | 13.8 | 0.416 | 0.2520 | 0.7 |
| 65 | 4.73 | 13.8 | 0.338 | 0.2483 | 0.4 |
| 66 | 4.79 | 13.8 | 0.419 | 0.2707 | 0.6 |
| 67 | 4.85 | 13.8 | 0.439 | 0.2791 | 0.8 |
| 68 | 4.92 | 13.8 | 0.340 | 0.2888 | 0.4 |
| 69 | 4.97 | 13.8 | 0.445 | 0.3112 | 0.6 |
| 70 | 5.03 | 13.7 | 0.478 | 0.3148 | 0.7 |
| 71 | 5.09 | 13.7 | 0.523 | 0.3180 | 0.8 |
| 72 | 5.17 | 13.7 | 0.506 | 0.3021 | 0.8 |
| 73 | 5.23 | 13.7 | 0.610 | 0.3001 | 1.1 |
| 74 | 5.30 | 13.7 | 0.583 | 0.2861 | 1.3 |
| 75 | 5.41 | 13.6 | 0.570 | 0.3002 | 0.9 |
| 76 | 5.50 | 13.6 | 0.497 | 0.2738 | 1.0 |
| 77 | 5.59 | 13.6 | 0.415 | 0.2997 | 0.6 |
| 78 | 5.67 | 13.5 | 0.339 | 0.3348 | 0.3 |
| 79 | 5.74 | 13.5 | 0.461 | 0.3146 | 0.7 |
| 80 | 5.81 | 13.5 | 0.428 | 0.3306 | 0.5 |
| 81 | 5.87 | 13.5 | 0.385 | 0.3098 | 0.4 |
| 82 | 5.93 | 13.5 | 0.420 | 0.3164 | 0.5 |
| 83 | 6.00 | 13.4 | 0.470 | 0.3531 | 0.5 |
| 84 | 6.08 | 13.4 | 0.466 | 0.3184 | 0.6 |
| 85 | 6.17 | 13.4 | 0.518 | 0.3473 | 0.6 |
| 86 | 6.24 | 13.3 | 0.528 | 0.3419 | 0.7 |
| 87 | 6.30 | 13.3 | 0.529 | 0.3292 | 0.7 |
| 88 | 6.38 | 13.3 | 0.498 | 0.3460 | 0.6 |
| 89 | 6.44 | 13.3 | 0.577 | 0.3712 | 0.7 |
| 90 | 6.52 | 13.2 | 0.511 | 0.3650 | 0.6 |
| 91 | 6.65 | 13.2 | 0.525 | 0.4001 | 0.7 |
| 92 | 6.81 | 13.1 | 0.720 | 0.3703 | 1.2 |
| 93 | 6.93 | 13.1 | 0.562 | 0.3934 | 0.7 |
| 94 | 7.17 | 13.0 | 0.293 | 0.3625 | 0.2 |
| 95 | 7.27 | 13.0 | 0.275 | 0.3428 | 0.2 |
| 96 | 7.39 | 12.9 | 0.337 | 0.3431 | 0.4 |
| 97 | 7.49 | 12.9 | 0.332 | 0.3415 | 0.3 |
| 98 | 7.62 | 12.8 | 0.583 | 0.3974 | 0.7 |
| 99 | 7.82 | 12.7 | 0.624 | 0.4194 | 1.2 |
| 100 | 7.98 | 12.7 | 0.487 | 0.4644 | 0.5 |
| 101 | 8.28 | 12.5 | 1.005 | 0.4441 | 2.1 |
| 102 | 8.62 | 12.4 | 1.105 | 0.4603 | 2.4 |
| 103 | 8.97 | 12.2 | 1.407 | 0.4506 | 3.5 |
| 104 | 9.30 | 12.1 | 1.687 | 0.4504 | 4.7 |
| 105 | 9.77 | 11.9 | 2.060 | 0.4015 | 8.8 |
| 106 | 10.19 | 11.7 | 1.216 | 0.3654 | 3.1 |
| 107 | 10.93 | 11.3 | 0.549 | 0.1351 | 1.7 |
| 108 | 11.00 | 11.3 | 0.553 | 0.1355 | 2.0 |
| 109 | 11.10 | 11.2 | 0.244 | 0.1368 | 0.4 |
| 110 | 11.16 | 11.2 | 0.230 | 0.1432 | 0.3 |
| 111 | 11.38 | 11.1 | 0.495 | 0.2111 | 0.9 |
| 112 | 11.50 | 11.0 | 0.122 | 0.1667 | 0.1 |
| 113 | 11.55 | 11.0 | 0.193 | 0.1780 | 0.1 |
| 114 | 11.58 | 11.0 | 0.195 | 0.1814 | 0.2 |
| 115 | 11.62 | 11.0 | 0.218 | 0.1945 | 0.2 |
| 116 | 11.69 | 10.9 | 0.239 | 0.2297 | 0.2 |
| 117 | 11.77 | 10.9 | 0.405 | 0.2555 | 0.4 |
| 118 | 11.83 | 10.8 | 0.280 | 0.2366 | 0.2 |
| 119 | 11.89 | 10.8 | 0.342 | 0.2280 | 0.4 |
| 120 | 11.95 | 10.8 | 0.300 | 0.2290 | 0.3 |
| 121 | 12.00 | 10.8 | 0.256 | 0.2340 | 0.2 |
| 122 | 12.05 | 10.7 | 0.336 | 0.2075 | 0.4 |
| 123 | 12.12 | 10.7 | 0.330 | 0.2061 | 0.4 |
| 124 | 12.22 | 10.6 | 0.277 | 0.2229 | 0.3 |
| 125 | 12.29 | 10.6 | 0.260 | 0.2305 | 0.2 |
| 126 | 12.40 | 10.5 | 0.267 | 0.3474 | 0.2 |
| 127 | 13.29 | 10.1 | 1.308 | 0.1659 | 8.6 |
| 128 | 13.46 | 10.0 | 0.255 | 0.0952 | 0.5 |
| 129 | 13.53 | 10.0 | 0.320 | 0.0956 | 0.7 |
| 130 | 13.61 | 9.9 | 0.307 | 0.1060 | 0.7 |
| 131 | 13.68 | 9.9 | 0.237 | 0.1167 | 0.4 |
| 132 | 13.78 | 9.8 | 0.290 | 0.1288 | 0.9 |
| 133 | 13.86 | 9.8 | 0.367 | 0.1201 | 0.7 |
| 134 | 13.96 | 9.7 | 0.401 | 0.1289 | 1.0 |
| 135 | 14.88 | 9.2 | 3.673 | 0.4060 | 19.7 |
| 136 | 16.06 | 8.6 | 2.714 | 0.6923 | 5.6 |
| 137 | 16.85 | 8.2 | 2.053 | 0.8981 | 2.4 |
| 138 | 17.45 | 7.9 | 1.786 | 0.8423 | 1.7 |
| 139 | 21.60 | 5.8 | 0.297 | 0.2315 | 0.1 |
| 140 | 21.64 | 5.8 | 0.307 | 0.2186 | 0.2 |
| 141 | 21.76 | 5.8 | 0.500 | 0.1803 | 0.6 |
| 142 | 21.98 | 5.7 | 1.229 | 0.1510 | 4.3 |
| 143 | 22.35 | 5.5 | 0.688 | 0.1383 | 1.8 |
| 144 | 22.43 | 5.5 | 0.515 | 0.1489 | 0.6 |
| 145 | 22.50 | 5.4 | 0.577 | 0.1537 | 0.7 |
| 146 | 22.60 | 5.4 | 0.374 | 0.1718 | 0.4 |
| 147 | 22.69 | 5.3 | 0.578 | 0.1565 | 1.3 |
| 148 | 22.81 | 5.3 | 0.612 | 0.1453 | 1.1 |
| 149 | 22.98 | 5.2 | 0.573 | 0.1439 | 0.8 |
| 150 | 23.09 | 5.2 | 0.718 | 0.1394 | 1.4 |
| 151 | 23.27 | 5.1 | 0.302 | 0.1521 | 0.3 |
| 152 | 23.37 | 5.1 | 0.452 | 0.1531 | 0.5 |
| 153 | 23.50 | 5.0 | 0.475 | 0.1550 | 0.5 |
| 154 | 23.68 | 4.9 | 1.040 | 0.1701 | 2.2 |
| 155 | 24.57 | 4.6 | 0.576 | 0.1907 | 0.5 |
| 156 | 24.78 | 4.5 | 0.479 | 0.2141 | 0.3 |
| 157 | 24.93 | 4.4 | 0.242 | 0.2207 | 0.1 |
| 158 | 25.07 | 4.4 | 0.223 | 0.2286 | 0.1 |
| 159 | 25.11 | 4.4 | 0.183 | 0.2144 | 0.0 |
| 160 | 25.16 | 4.3 | 0.219 | 0.1737 | 0.1 |
| 161 | 25.33 | 4.3 | 0.161 | 0.1970 | 0.0 |
| 162 | 25.43 | 4.2 | 0.381 | 0.1496 | 0.3 |

The heat capacity comes to 1.92 MJ/(m³ K), and the last column to 0.387 W/(m K). The mean mode moves at 0.53 km/s and has a width of 0.23 THz, against a mean spacing between branches of 25.56/162 = 0.16 THz. Weighted by the particle conductivity, the median speed is 1.76 km/s, the median lifetime 2.0 ps and the median mean free path 2.6 nm.

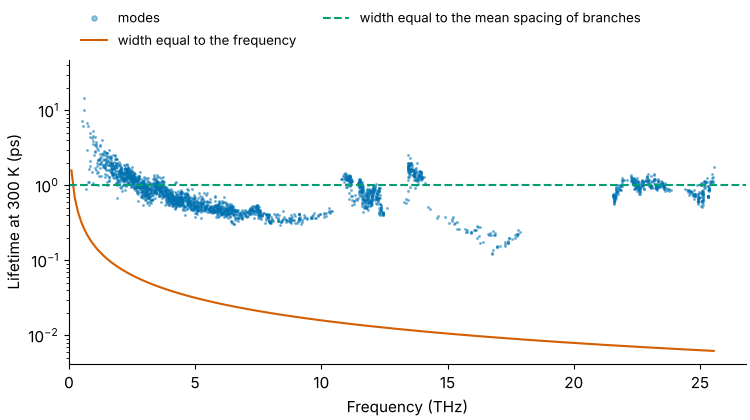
The lifetimes at 300 K of 2,500 modes of S11, picked at random from the mesh's distinct wave vectors. Modes below the dashed line overlap their neighbours, as do some above it where branches crowd. Below the solid line a mode would hardly oscillate, and none of those drawn lies there.

#### The conductivity

Conductivities are in W/(m K). x, y and z are the Cartesian axes in which the conventional cell's unit vectors are a = (1.000, 0.000, 0.000), b = (−0.006, 1.000, 0.000), c = (−0.023, −0.010, 1.000).

| T (K) | xx | yy | zz | yz | xz | xy | Mean as particles | Mean between branches | Mean in total | Width ÷ frequency, capped at 100%, mean by heat capacity |
| --- | --- | --- | --- | --- | --- | --- | --- | --- | --- | --- |
| 50 | 2.718 | 2.751 | 1.502 | −0.128 | −0.407 | 0.249 | 2.239 | 0.085 | 2.324 | 0.7% |
| 100 | 1.358 | 1.413 | 0.758 | −0.029 | −0.167 | 0.112 | 0.959 | 0.217 | 1.176 | 1.7% |
| 150 | 1.107 | 1.146 | 0.608 | −0.009 | −0.112 | 0.076 | 0.663 | 0.291 | 0.954 | 2.5% |
| 200 | 1.008 | 1.030 | 0.553 | 0.001 | −0.089 | 0.060 | 0.528 | 0.336 | 0.864 | 3.2% |
| 300 | 0.904 | 0.906 | 0.514 | 0.011 | −0.067 | 0.046 | 0.387 | 0.388 | 0.775 | 4.6% |
| 400 | 0.839 | 0.833 | 0.498 | 0.017 | −0.057 | 0.040 | 0.307 | 0.417 | 0.724 | 5.9% |
| 500 | 0.794 | 0.783 | 0.490 | 0.021 | −0.051 | 0.038 | 0.254 | 0.435 | 0.689 | 7.2% |
| 600 | 0.760 | 0.747 | 0.484 | 0.024 | −0.048 | 0.036 | 0.216 | 0.448 | 0.664 | 8.5% |
| 750 | 0.723 | 0.709 | 0.480 | 0.028 | −0.045 | 0.035 | 0.176 | 0.462 | 0.638 | 10.5% |
| 900 | 0.698 | 0.683 | 0.479 | 0.031 | −0.044 | 0.034 | 0.148 | 0.472 | 0.620 | 12.5% |

At 300 K the principal values are 0.502, 0.868 and 0.955, and the terms between branches give 50% of the mean. From 300 to 600 K the mean goes as T to the power −0.22, where particles with a classical heat capacity would give −1. The value at 50 K hangs on few modes, and is the least sure.

With the heat capacity C, the mean conductivity gives the diffusivity κ/C, which sets how fast a change of temperature spreads, and the effusivity √(κC), which sets how much heat a surface takes up.

| T (K) | κ (W/(m K)) | C (MJ/(m³ K)) | Diffusivity (mm²/s) | Effusivity (W √s/(m² K)) |
| --- | --- | --- | --- | --- |
| 100 | 1.18 | 1.11 | 1.06 | 1140 |
| 300 | 0.775 | 1.92 | 0.404 | 1220 |
| 600 | 0.664 | 2.20 | 0.301 | 1210 |

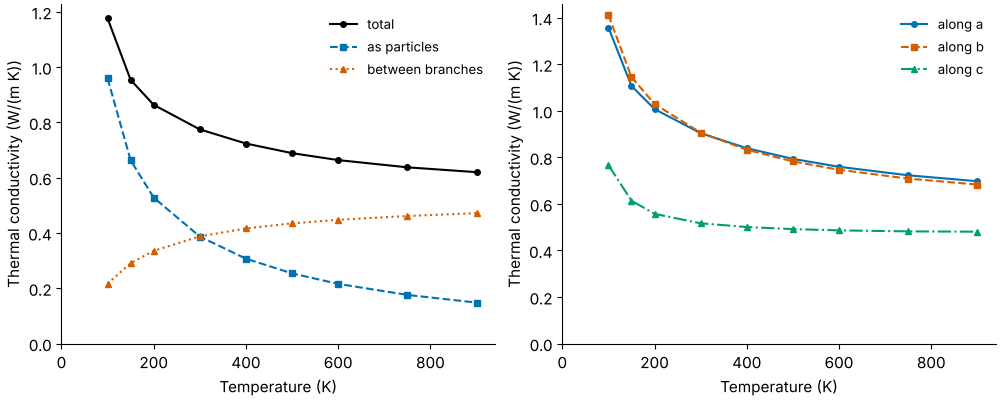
The lattice's thermal conductivity of S11, from the first run (on a mesh, with Lorentzian lines), as the mean over directions with its two parts (left), and in total along the conventional cell's axes (right).

#### Which phonons carry it

| Frequency (THz) | Particle conductivity at 300 K (mW/(m K)) |
| --- | --- |
| 0.00 to 1.28 | 184.1 |
| 1.28 to 2.56 | 49.9 |
| 2.56 to 3.83 | 23.7 |
| 3.83 to 5.11 | 15.5 |
| 5.11 to 6.39 | 11.9 |
| 6.39 to 7.67 | 5.9 |
| 7.67 to 8.94 | 7.6 |
| 8.94 to 10.22 | 16.1 |
| 10.22 to 11.50 | 7.7 |
| 11.50 to 12.78 | 5.5 |
| 12.78 to 14.06 | 12.2 |
| 14.06 to 15.33 | 15.8 |
| 15.33 to 16.61 | 9.4 |
| 16.61 to 17.89 | 3.6 |
| 17.89 to 19.17 | 0.0 |
| 19.17 to 20.44 | 0.0 |
| 20.44 to 21.72 | 0.4 |
| 21.72 to 23.00 | 11.4 |
| 23.00 to 24.28 | 4.8 |
| 24.28 to 25.56 | 1.5 |

| Mean free path up to (nm) | Share of the particle conductivity |
| --- | --- |
| 0.12 | 0.2% |
| 0.24 | 2.5% |
| 0.48 | 12.7% |
| 0.96 | 29.2% |
| 1.9 | 43.5% |
| 3.9 | 56.6% |
| 7.7 | 66.9% |
| 15 | 76.4% |
| 31 | 93.0% |

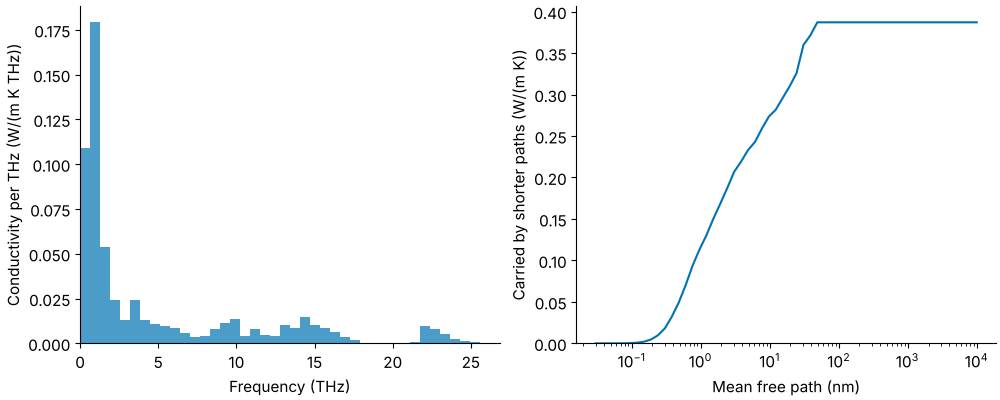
Which phonons of S11 carry the particle part of the conductivity at 300 K, by frequency (left) and accumulated over mean free path (right). Half of it comes from under 1.4 THz, and half from paths shorter than 2.6 nm.

Walls a distance L apart add a rate of about v/L to each mode. This is the mean conductivity with them, taking the terms between branches as unchanged, beside that of an isotopically pure crystal.

| T (K) | Large crystal | L = 10 nm | L = 30 nm | L = 100 nm | L = 1,000 nm | No isotopes |
| --- | --- | --- | --- | --- | --- | --- |
| 100 | 1.18 | 0.598 | 0.766 | 0.946 | 1.14 | 1.18 |
| 300 | 0.775 | 0.651 | 0.706 | 0.746 | 0.771 | 0.778 |
| 600 | 0.664 | 0.620 | 0.642 | 0.656 | 0.663 | 0.665 |

#### Convergence

At 300 K, as means over directions in W/(m K):

| Run | Wave vectors | Range of the constants (Å) | As particles | Between branches | Total |
| --- | --- | --- | --- | --- | --- |
| Main | 100 | 5.69 | 0.387 | 0.388 | 0.775 |
| Coarser mesh | 27 | 5.69 | 0.281 | 0.385 | 0.665 |
| Coarser mesh and shorter range | 27 | 4.66 | 0.281 | 0.384 | 0.665 |

The runs' differences give an error bar on the mean at 300 K. Where the finer mesh gives more, what a mesh misses is taken to go as its spacing.

| Source | Arithmetic | Change (W/(m K)) |
| --- | --- | --- |
| Mesh, carried on to an endless one | (0.775 − 0.665)/(∛(100/27) − 1) | 0.201 |
| Range of the constants | 0.665 − 0.665 | 0.000 |

The root of the sum of their squares is 0.201 W/(m K).

A finite mesh misses the longest sound waves, and relaxation times treat collisions that keep the crystal momentum as if they resisted the flow. Both tend to make the value too low, and leaving out four-phonon scattering and defects makes it too high.

### The polymorph's values

At 300 K the mean is 0.77 ± 0.20 W/(m K). That bar is the mean's alone, and covers the mesh and the range of the third-order constants, but those constants weren't tested against DFT for S11. It doesn't cover the harmonic supercell's size, four-phonon scattering, the shift of frequencies with temperature or defects, which may matter more.

At 300 K S11 conducts 0.904, 0.906 and 0.517 W/(m K) along its conventional axes a, b and c. Half of its particle part comes from mean free paths under 2.6 nm, and grains of 30 nm would bring the mean down to 0.706 W/(m K).

In S11 a coarser mesh changes the value at 300 K by −14%, so it isn't converged to better than that. With the force constants interpolated between the supercell's own wave vectors, S11 has imaginary modes down to 0.13i THz, which are left out of any sum that meets them. At q = (0, 1/8, 0) in the conventional cell's reciprocal axes, interpolation gives 0.13i THz, and a supercell that holds that wave vector gives 0.25 THz. So that mode is an artefact of the interpolation. The potential has no spins, so magnetic order, its heat capacity and its coupling to the lattice are left out. In S11 45% of the rms force at 600 K isn't harmonic, so its values at that temperature and above are rough. No separate long-range electric term is added to the phonons, so the splitting of longitudinal from transverse optical modes is missing at Γ and rough near it. The values are for a perfect crystal, and assume that the phase survives at each temperature.



## Powder patterns and thermal motion of polymorph S11

DFT here is VASP in r²SCAN+rVV10.

The phonons here are calculated in the learned interatomic potential that was used for the structure search.

A powder pattern is how a laboratory would recognise the phase. The lines' places follow from the cell by Bragg's law, λ = 2d sin θ, and their strengths from the structure factor F = Σ f·exp(−2π² g·U·g)·exp(2πi g·r), summed over the atoms. Here g is the reciprocal vector of length 1/d, r an atom's place, U its tensor of mean square displacements, and f its scattering strength. For X-rays f starts at the atomic number and falls with sin θ/λ, and for neutrons it's a fixed length, which doesn't grow with the atomic number. Both come from standard tables for neutral, natural atoms. The wavelength is set to λ = 1.5406 Å (copper Kα₁) throughout.

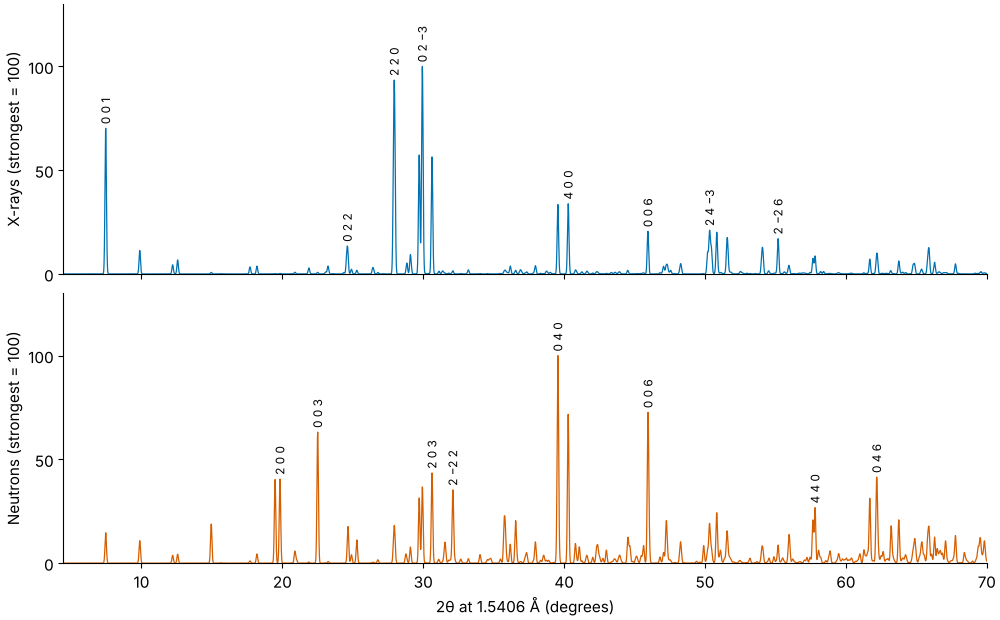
The calculated powder pattern of S11, for X-rays (top) and neutrons (bottom). Lines are given a full width of 0.12°, and some strong peaks are labelled, in the conventional cell of S11, by the reflection that adds the most at their top.

### Polymorph S11

DFT's static cell, in P-1, has a = 8.902, b = 9.065 and c = 11.800 Å, with α = 90.1°, β = 91.6° and γ = 90.1°. The thermal strain comes from the learned potential's phonons in twelve strained cells. To first order it is the elastic compliance times Σ E·γ/V, where E is a mode's energy with its zero-point part, γ its Grüneisen tensor and V the volume. At 300 K that gives 0.56%, 0.46% and 0.41% along a, b and c. The cell then has a = 8.952, b = 9.106 and c = 11.848 Å, with α = 89.9°, β = 91.7° and γ = 90.1°, which is 1.4% larger in volume. The fractional coordinates are left as DFT's.

#### Thermal motion

An atom of mass m has U = Σ E·e·e*/(m·ω²), averaged over the mesh's wave vectors and summed over the branches, where E is a mode's energy with its zero-point part and e the atom's part of its eigenvector. These come from the learned potential's harmonic phonons, on a mesh of 8×8×6. A finite mesh misses a little of the longest waves' motion. At 300 K the distinct sites have the following, in Å², with B = 8π²U for the mean.

| Element and Wyckoff letter | x | y | z | Least U | Middle | Greatest | Mean U | B |
| --- | --- | --- | --- | --- | --- | --- | --- | --- |
| O i | 0.7899 | 0.5041 | 0.9950 | 0.0056 | 0.0132 | 0.0167 | 0.0118 | 0.93 |
| O i | 0.2922 | 0.0042 | 0.9976 | 0.0056 | 0.0138 | 0.0211 | 0.0135 | 1.06 |
| O i | 0.2203 | 0.0429 | 0.6668 | 0.0084 | 0.0188 | 0.0213 | 0.0162 | 1.28 |
| O i | 0.7502 | 0.7639 | 0.8001 | 0.0084 | 0.0186 | 0.0221 | 0.0164 | 1.29 |
| O i | 0.7574 | 0.2725 | 0.7997 | 0.0083 | 0.0195 | 0.0249 | 0.0176 | 1.39 |
| O i | 0.1957 | 0.7676 | 0.8011 | 0.0085 | 0.0146 | 0.0337 | 0.0189 | 1.49 |
| O i | 0.5543 | 0.2681 | 0.3040 | 0.0106 | 0.0178 | 0.0317 | 0.0200 | 1.58 |
| O i | 0.9381 | 0.7623 | 0.6297 | 0.0084 | 0.0162 | 0.0266 | 0.0171 | 1.35 |
| O i | 0.5627 | 0.7656 | 0.2787 | 0.0110 | 0.0159 | 0.0506 | 0.0258 | 2.04 |
| O i | 0.7789 | 0.4592 | 0.3332 | 0.0091 | 0.0181 | 0.0245 | 0.0172 | 1.36 |
| O i | 0.9295 | 0.2593 | 0.6198 | 0.0094 | 0.0165 | 0.0306 | 0.0188 | 1.49 |
| O i | 0.8290 | 0.7360 | 0.1985 | 0.0090 | 0.0157 | 0.0356 | 0.0201 | 1.58 |
| O i | 0.7521 | 0.0415 | 0.6665 | 0.0088 | 0.0224 | 0.0322 | 0.0211 | 1.67 |
| O i | 0.2445 | 0.4565 | 0.3419 | 0.0090 | 0.0208 | 0.0250 | 0.0183 | 1.44 |
| O i | 0.4952 | 0.7077 | 0.9888 | 0.0055 | 0.0133 | 0.0214 | 0.0134 | 1.06 |
| O i | 0.0033 | 0.7939 | 0.9969 | 0.0053 | 0.0157 | 0.0200 | 0.0137 | 1.08 |
| Se i | 0.2523 | 0.7715 | 0.3430 | 0.0081 | 0.0083 | 0.0102 | 0.0089 | 0.70 |
| Se i | 0.7413 | 0.2748 | 0.3317 | 0.0081 | 0.0085 | 0.0105 | 0.0090 | 0.71 |
| Se i | 0.7444 | 0.7723 | 0.3245 | 0.0078 | 0.0092 | 0.0132 | 0.0100 | 0.79 |
| Se i | 0.2478 | 0.2692 | 0.3445 | 0.0076 | 0.0083 | 0.0093 | 0.0084 | 0.67 |
| Ba i | 0.4769 | 0.5068 | 0.1737 | 0.0088 | 0.0128 | 0.0153 | 0.0123 | 0.97 |
| Ba i | 0.9927 | 0.9968 | 0.8321 | 0.0090 | 0.0110 | 0.0115 | 0.0105 | 0.83 |
| Ba i | 0.4958 | 0.0254 | 0.1740 | 0.0097 | 0.0132 | 0.0154 | 0.0128 | 1.01 |
| Ba i | 0.9934 | 0.5030 | 0.8316 | 0.0077 | 0.0120 | 0.0192 | 0.0130 | 1.02 |
| Ba b | 0.0000 | 0.0000 | 0.5000 | 0.0083 | 0.0094 | 0.0166 | 0.0114 | 0.90 |
| Ba g | 0.0000 | 0.5000 | 0.5000 | 0.0085 | 0.0095 | 0.0180 | 0.0120 | 0.95 |
| Eu i | 0.2501 | 0.2498 | 0.9953 | 0.0048 | 0.0051 | 0.0094 | 0.0064 | 0.51 |
| Eu i | 0.2495 | 0.7510 | 0.9984 | 0.0049 | 0.0051 | 0.0085 | 0.0062 | 0.49 |

| T (K) | Mean U of O | Mean U of Se | Mean U of Ba | Mean U of Eu |
| --- | --- | --- | --- | --- |
| 0 | 0.0046 | 0.0016 | 0.0016 | 0.0010 |
| 100 | 0.0074 | 0.0034 | 0.0043 | 0.0023 |
| 200 | 0.0123 | 0.0062 | 0.0081 | 0.0043 |
| 300 | 0.0175 | 0.0091 | 0.0120 | 0.0063 |
| 400 | 0.0229 | 0.0120 | 0.0160 | 0.0083 |
| 600 | 0.0338 | 0.0179 | 0.0239 | 0.0125 |
| 900 | 0.0504 | 0.0268 | 0.0359 | 0.0187 |

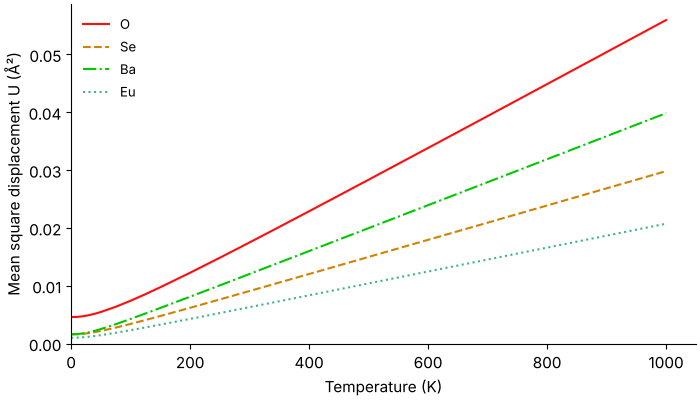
The harmonic mean square displacement along one direction in S11, averaged over directions and over each element's atoms. What remains at 0 K is zero-point motion.

#### The strongest X-ray line, worked through

For 0 0 1, d = 11.8425 Å, so 2θ = 7.46° and sin θ/λ = 0.0422 per Å. Each element's sum is over its atoms in the calculated cell of 54, and holds their phases and thermal factors.

| Element | f (electrons) | Sum, real part | Imaginary part |
| --- | --- | --- | --- |
| O | 7.85 | 2.553 | 0.000 |
| Se | 33.48 | −4.102 | 0.000 |
| Ba | 54.78 | 1.806 | 0.000 |
| Eu | 61.95 | 3.994 | 0.000 |

Adding f times each sum gives |F| = 229.1 electrons. The line's strength is |F|² times the number of equivalent reflections, 2, times the Lorentz and polarisation factor (1 + cos²2θ)/(sin²θ·cos θ) = 469.7. Neutrons have the same form without the factor 1 + cos²2θ.

#### Lines

From 2θ = 3.1° to 70°, 254 distinct reflections reach 1% of the strongest for X-rays or for neutrons. These are the 150 strongest. Reflections that overlap are listed apart.

| h k l | d (Å) | 2θ (°) | Equivalents | X-ray F (electrons) | X-ray strength (strongest = 100) | Neutron F (fm) | Neutron strength (strongest = 100) |
| --- | --- | --- | --- | --- | --- | --- | --- |
| 0 0 1 | 11.8425 | 7.46 | 2 | 229.1 | 100.0 | 20.1 | 15.1 |
| 1 0 0 | 8.9476 | 9.88 | 2 | 121.9 | 16.1 | 22.9 | 11.2 |
| 1 0 −1 | 7.2432 | 12.21 | 2 | 93.2 | 6.1 | 16.6 | 3.9 |
| 1 0 1 | 7.0393 | 12.56 | 2 | 120.4 | 9.6 | 18.3 | 4.4 |
| 0 0 2 | 5.9213 | 14.95 | 2 | 47.4 | 1.1 | 45.5 | 19.4 |
| 1 0 −2 | 5.0068 | 17.70 | 2 | 120.4 | 4.8 | 12.9 | 1.1 |
| 1 0 2 | 4.8718 | 18.19 | 2 | 130.8 | 5.4 | 26.8 | 4.6 |
| 0 2 0 | 4.5531 | 19.48 | 2 | 30.7 | 0.3 | 86.3 | 41.5 |
| 2 0 0 | 4.4738 | 19.83 | 2 | 38.0 | 0.4 | 88.1 | 41.8 |
| 0 2 1 | 4.2513 | 20.88 | 2 | 5.2 | 0.0 | 26.9 | 3.5 |
| 0 2 −1 | 4.2484 | 20.89 | 2 | 70.0 | 1.2 | 22.3 | 2.4 |
| 1 −2 0 | 4.0619 | 21.86 | 2 | 111.2 | 2.6 | 11.3 | 0.6 |
| 0 0 3 | 3.9475 | 22.51 | 2 | 74.3 | 1.1 | 124.3 | 65.1 |
| 1 −2 1 | 3.8253 | 23.23 | 2 | 141.5 | 3.8 | 6.5 | 0.2 |
| 2 0 −2 | 3.6216 | 24.56 | 2 | 228.5 | 8.8 | 1.2 | 0.0 |
| 0 2 2 | 3.6112 | 24.63 | 2 | 295.5 | 14.6 | 15.4 | 0.8 |
| 0 2 −2 | 3.6076 | 24.66 | 2 | 64.9 | 0.7 | 70.2 | 17.4 |
| 1 0 3 | 3.5727 | 24.90 | 2 | 140.1 | 3.2 | 34.8 | 4.2 |
| 2 0 2 | 3.5196 | 25.28 | 2 | 126.0 | 2.5 | 58.5 | 11.5 |
| −1 2 2 | 3.3722 | 26.41 | 2 | 151.5 | 3.3 | 8.6 | 0.2 |
| 2 −2 0 | 3.1950 | 27.90 | 2 | 800.9 | 82.1 | 62.7 | 11.0 |
| 2 2 0 | 3.1873 | 27.97 | 2 | 816.3 | 84.9 | 67.2 | 12.5 |
| −2 2 1 | 3.1018 | 28.76 | 2 | 50.9 | 0.3 | 39.3 | 4.1 |
| 2 2 −1 | 3.0937 | 28.84 | 2 | 249.1 | 7.4 | 23.1 | 1.4 |
| 2 −2 1 | 3.0678 | 29.08 | 2 | 318.8 | 11.9 | 55.2 | 7.9 |
| 2 2 1 | 3.0621 | 29.14 | 2 | 139.3 | 2.3 | 9.9 | 0.3 |
| 2 0 −3 | 3.0045 | 29.71 | 2 | 853.5 | 81.6 | 114.4 | 32.4 |
| 0 2 3 | 2.9841 | 29.92 | 2 | 810.7 | 72.5 | 84.7 | 17.5 |
| 0 2 −3 | 2.9811 | 29.95 | 2 | 830.1 | 75.9 | 92.2 | 20.8 |
| 2 0 3 | 2.9173 | 30.62 | 2 | 874.2 | 80.2 | 136.9 | 43.8 |
| 1 0 −4 | 2.8360 | 31.52 | 2 | 31.5 | 0.1 | 40.9 | 3.7 |
| 2 2 −2 | 2.8308 | 31.58 | 2 | 43.3 | 0.2 | 46.6 | 4.8 |
| 2 −2 2 | 2.7864 | 32.10 | 2 | 104.4 | 1.0 | 119.1 | 30.4 |
| 2 2 2 | 2.7829 | 32.14 | 2 | 17.1 | 0.0 | 51.2 | 5.6 |
| 3 0 −2 | 2.6961 | 33.20 | 2 | 174.8 | 2.7 | 32.6 | 2.1 |
| 3 0 2 | 2.6325 | 34.03 | 2 | 58.6 | 0.3 | 47.0 | 4.2 |
| −2 2 3 | 2.5105 | 35.74 | 2 | 145.9 | 1.6 | 99.4 | 17.3 |
| 2 2 −3 | 2.5050 | 35.82 | 2 | 142.8 | 1.5 | 89.1 | 13.9 |
| 0 2 −4 | 2.4809 | 36.18 | 2 | 268.4 | 5.3 | 68.7 | 8.1 |
| 2 −2 3 | 2.4573 | 36.54 | 2 | 120.7 | 1.0 | 64.3 | 7.0 |
| 2 2 3 | 2.4555 | 36.57 | 2 | 141.3 | 1.4 | 88.9 | 13.3 |
| −1 2 4 | 2.4091 | 37.30 | 2 | 76.1 | 0.4 | 39.9 | 2.6 |
| 1 2 −4 | 2.4053 | 37.36 | 2 | 131.8 | 1.2 | 45.8 | 3.4 |
| 0 0 5 | 2.3685 | 37.96 | 2 | 293.6 | 5.7 | 81.8 | 10.5 |
| 3 −2 2 | 2.2807 | 39.48 | 2 | 5.4 | 0.0 | 40.9 | 2.4 |
| 0 4 0 | 2.2765 | 39.55 | 2 | 889.1 | 47.5 | 261.7 | 100.0 |
| 1 0 5 | 2.2730 | 39.62 | 2 | 2.7 | 0.0 | 45.7 | 3.0 |
| 4 0 0 | 2.2369 | 40.29 | 2 | 871.4 | 43.8 | 225.9 | 72.1 |
| 0 4 −1 | 2.2352 | 40.32 | 2 | 292.2 | 4.9 | 11.9 | 0.2 |
| 4 0 −1 | 2.2100 | 40.80 | 2 | 201.4 | 2.3 | 82.5 | 9.4 |
| −2 2 4 | 2.1957 | 41.07 | 2 | 13.3 | 0.0 | 77.0 | 8.1 |
| 1 4 −1 | 2.1702 | 41.58 | 2 | 139.2 | 1.0 | 43.6 | 2.5 |
| 2 −2 4 | 2.1483 | 42.02 | 2 | 89.3 | 0.4 | 44.2 | 2.6 |
| −3 2 3 | 2.1353 | 42.29 | 2 | 157.0 | 1.3 | 69.4 | 6.2 |
| 3 2 −3 | 2.1308 | 42.39 | 2 | 144.9 | 1.1 | 76.3 | 7.5 |
| 4 0 −2 | 2.1134 | 42.75 | 2 | 18.9 | 0.0 | 42.7 | 2.3 |
| 0 2 5 | 2.1021 | 42.99 | 2 | 82.3 | 0.3 | 69.3 | 6.1 |
| −1 2 5 | 2.0590 | 43.94 | 2 | 144.0 | 1.0 | 49.7 | 3.0 |
| 1 2 5 | 2.0340 | 44.51 | 2 | 175.6 | 1.4 | 68.6 | 5.6 |
| 1 −2 5 | 2.0334 | 44.52 | 2 | 153.7 | 1.1 | 67.6 | 5.4 |
| 2 −4 0 | 2.0309 | 44.58 | 2 | 0.3 | 0.0 | 54.5 | 3.5 |
| 2 4 0 | 2.0270 | 44.67 | 2 | 18.3 | 0.0 | 80.8 | 7.7 |
| 2 4 1 | 1.9938 | 45.46 | 2 | 69.0 | 0.2 | 52.4 | 3.1 |
| 4 2 −1 | 1.9862 | 45.64 | 2 | 125.0 | 0.7 | 86.4 | 8.5 |
| 0 0 6 | 1.9738 | 45.94 | 2 | 824.5 | 29.2 | 228.3 | 58.5 |
| 0 4 3 | 1.9730 | 45.96 | 2 | 20.6 | 0.0 | 81.7 | 7.5 |
| 4 0 −3 | 1.9714 | 46.00 | 2 | 42.4 | 0.1 | 86.8 | 8.4 |
| 0 4 −3 | 1.9712 | 46.00 | 2 | 13.3 | 0.0 | 83.1 | 7.7 |
| 1 0 −6 | 1.9396 | 46.80 | 2 | 141.6 | 0.8 | 53.0 | 3.0 |
| −2 4 2 | 1.9296 | 47.06 | 2 | 340.8 | 4.7 | 53.4 | 3.1 |
| −2 2 5 | 1.9230 | 47.23 | 2 | 332.6 | 4.5 | 86.2 | 7.9 |
| 4 0 3 | 1.9219 | 47.26 | 2 | 47.4 | 0.1 | 105.8 | 12.0 |
| −4 2 2 | 1.9189 | 47.34 | 2 | 290.7 | 3.4 | 45.3 | 2.2 |
| 2 4 2 | 1.9104 | 47.56 | 2 | 248.1 | 2.4 | 29.4 | 0.9 |
| 3 −2 4 | 1.8856 | 48.22 | 2 | 182.9 | 1.3 | 53.7 | 3.0 |
| 4 2 2 | 1.8848 | 48.24 | 2 | 249.7 | 2.4 | 61.0 | 3.8 |
| 2 2 5 | 1.8827 | 48.30 | 2 | 284.7 | 3.1 | 58.9 | 3.6 |
| 2 0 −6 | 1.8259 | 49.90 | 2 | 34.4 | 0.0 | 94.4 | 8.7 |
| −2 4 3 | 1.8166 | 50.18 | 2 | 629.9 | 13.9 | 77.8 | 5.8 |
| 2 4 −3 | 1.8124 | 50.30 | 2 | 695.1 | 16.9 | 116.4 | 13.0 |
| −4 2 3 | 1.8108 | 50.35 | 2 | 654.0 | 14.9 | 87.3 | 7.3 |
| 4 2 −3 | 1.8074 | 50.45 | 2 | 678.2 | 16.0 | 83.9 | 6.7 |
| 2 −4 3 | 1.7955 | 50.81 | 2 | 685.6 | 16.0 | 127.4 | 15.4 |
| 2 4 3 | 1.7940 | 50.85 | 2 | 670.3 | 15.3 | 108.6 | 11.1 |
| 2 0 6 | 1.7864 | 51.09 | 2 | 10.4 | 0.0 | 75.8 | 5.4 |
| 4 −2 3 | 1.7716 | 51.55 | 2 | 681.4 | 15.3 | 112.9 | 11.8 |
| 4 2 3 | 1.7696 | 51.61 | 2 | 669.5 | 14.8 | 86.5 | 6.9 |
| 3 4 2 | 1.7205 | 53.19 | 2 | 98.8 | 0.3 | 51.8 | 2.4 |
| −2 2 6 | 1.6959 | 54.03 | 2 | 627.6 | 11.7 | 81.1 | 5.6 |
| 2 2 −6 | 1.6936 | 54.11 | 2 | 653.3 | 12.6 | 79.5 | 5.4 |
| 4 2 −4 | 1.6811 | 54.54 | 2 | 180.0 | 0.9 | 53.6 | 2.4 |
| 1 0 −7 | 1.6714 | 54.89 | 2 | 106.8 | 0.3 | 60.4 | 3.0 |
| 2 −2 6 | 1.6630 | 55.19 | 2 | 629.3 | 11.2 | 58.3 | 2.8 |
| 2 2 6 | 1.6629 | 55.19 | 2 | 619.4 | 10.9 | 58.1 | 2.8 |
| 4 −2 4 | 1.6422 | 55.95 | 2 | 257.7 | 1.8 | 84.7 | 5.8 |
| 0 4 5 | 1.6421 | 55.95 | 2 | 328.7 | 3.0 | 68.2 | 3.8 |
| 0 4 −5 | 1.6405 | 56.01 | 2 | 146.5 | 0.6 | 82.1 | 5.4 |
| 1 −4 5 | 1.6082 | 57.24 | 2 | 64.4 | 0.1 | 54.0 | 2.3 |
| 4 0 5 | 1.6027 | 57.45 | 2 | 199.8 | 1.0 | 60.8 | 2.9 |
| 4 −4 0 | 1.5975 | 57.66 | 2 | 641.0 | 10.5 | 159.8 | 19.7 |
| 4 4 0 | 1.5936 | 57.81 | 2 | 692.3 | 12.2 | 188.0 | 27.2 |
| −4 4 1 | 1.5878 | 58.04 | 2 | 70.8 | 0.1 | 81.3 | 5.1 |
| 4 4 −1 | 1.5837 | 58.21 | 2 | 254.3 | 1.6 | 59.9 | 2.7 |
| 2 0 7 | 1.5671 | 58.88 | 2 | 4.0 | 0.0 | 81.1 | 4.9 |
| 0 6 0 | 1.5177 | 61.00 | 2 | 3.7 | 0.0 | 69.8 | 3.5 |
| 5 0 4 | 1.5118 | 61.27 | 2 | 183.3 | 0.8 | 73.0 | 3.8 |
| 4 2 5 | 1.5113 | 61.29 | 2 | 64.1 | 0.1 | 56.7 | 2.3 |
| −2 2 7 | 1.5088 | 61.40 | 2 | 15.6 | 0.0 | 62.2 | 2.7 |
| 0 6 1 | 1.5056 | 61.55 | 2 | 9.7 | 0.0 | 79.4 | 4.4 |
| 4 0 −6 | 1.5023 | 61.70 | 2 | 679.7 | 10.2 | 212.7 | 31.5 |
| 0 4 6 | 1.4920 | 62.16 | 2 | 641.1 | 8.9 | 202.3 | 28.2 |
| 6 0 0 | 1.4913 | 62.20 | 2 | 46.7 | 0.0 | 83.8 | 4.8 |
| 0 4 −6 | 1.4906 | 62.23 | 2 | 643.2 | 8.9 | 153.3 | 16.2 |
| 4 4 −3 | 1.4884 | 62.34 | 2 | 11.5 | 0.0 | 60.2 | 2.5 |
| 6 0 −1 | 1.4851 | 62.49 | 2 | 3.9 | 0.0 | 65.8 | 3.0 |
| 2 2 7 | 1.4818 | 62.64 | 2 | 6.9 | 0.0 | 74.3 | 3.8 |
| 0 6 2 | 1.4705 | 63.18 | 2 | 323.6 | 2.2 | 49.4 | 1.6 |
| 0 6 −2 | 1.4698 | 63.21 | 2 | 60.7 | 0.1 | 137.4 | 12.7 |
| 4 −4 3 | 1.4697 | 63.22 | 2 | 16.9 | 0.0 | 72.7 | 3.6 |
| 4 4 3 | 1.4674 | 63.33 | 2 | 13.4 | 0.0 | 65.4 | 2.9 |
| 4 0 6 | 1.4587 | 63.75 | 2 | 656.4 | 8.8 | 179.8 | 21.5 |
| 2 −6 0 | 1.4383 | 64.76 | 2 | 532.0 | 5.6 | 83.1 | 4.5 |
| 2 6 0 | 1.4362 | 64.87 | 2 | 564.3 | 6.3 | 99.1 | 6.4 |
| 6 0 2 | 1.4361 | 64.88 | 2 | 79.4 | 0.1 | 59.2 | 2.3 |
| 5 −2 4 | 1.4354 | 64.91 | 2 | 60.0 | 0.1 | 65.1 | 2.7 |
| 5 2 4 | 1.4341 | 64.98 | 2 | 7.7 | 0.0 | 66.0 | 2.8 |
| −2 6 1 | 1.4296 | 65.21 | 2 | 45.4 | 0.0 | 62.9 | 2.5 |
| 2 6 −1 | 1.4272 | 65.33 | 2 | 302.7 | 1.8 | 69.1 | 3.1 |
| 2 −6 1 | 1.4260 | 65.39 | 2 | 326.8 | 2.1 | 72.3 | 3.3 |
| −2 4 6 | 1.4257 | 65.41 | 2 | 25.4 | 0.0 | 78.2 | 3.9 |
| 2 4 −6 | 1.4231 | 65.54 | 2 | 5.5 | 0.0 | 72.1 | 3.3 |
| 6 −2 0 | 1.4182 | 65.80 | 2 | 578.3 | 6.4 | 111.5 | 7.9 |
| 0 6 3 | 1.4171 | 65.86 | 2 | 523.0 | 5.2 | 75.9 | 3.7 |
| 6 2 0 | 1.4162 | 65.90 | 2 | 603.3 | 6.9 | 115.4 | 8.4 |
| 0 6 −3 | 1.4161 | 65.91 | 2 | 554.4 | 5.9 | 90.2 | 5.2 |
| −6 2 1 | 1.4129 | 66.07 | 2 | 3.8 | 0.0 | 82.9 | 4.3 |
| 6 0 −3 | 1.4089 | 66.29 | 2 | 604.5 | 6.9 | 138.5 | 12.0 |
| 2 4 6 | 1.4053 | 66.48 | 2 | 14.1 | 0.0 | 77.9 | 3.8 |
| −5 4 1 | 1.4026 | 66.62 | 2 | 113.4 | 0.2 | 66.2 | 2.7 |
| −2 6 2 | 1.4010 | 66.71 | 2 | 133.3 | 0.3 | 84.7 | 4.5 |
| 2 6 −2 | 1.3985 | 66.85 | 2 | 34.6 | 0.0 | 85.2 | 4.5 |
| 2 −6 2 | 1.3943 | 67.07 | 2 | 38.7 | 0.0 | 121.8 | 9.2 |
| 6 0 3 | 1.3816 | 67.77 | 2 | 607.4 | 6.6 | 145.5 | 12.9 |
| 6 −2 2 | 1.3704 | 68.40 | 2 | 22.3 | 0.0 | 91.4 | 5.0 |
| 2 2 −8 | 1.3532 | 69.40 | 2 | 66.5 | 0.1 | 97.4 | 5.6 |
| 0 6 4 | 1.3511 | 69.52 | 2 | 85.9 | 0.1 | 125.6 | 9.3 |
| 0 6 −4 | 1.3500 | 69.58 | 2 | 300.6 | 1.5 | 95.3 | 5.3 |
| 6 0 −4 | 1.3480 | 69.70 | 2 | 31.5 | 0.0 | 61.0 | 2.2 |
| 1 4 −7 | 1.3464 | 69.80 | 2 | 116.2 | 0.2 | 63.8 | 2.4 |
| 5 0 −6 | 1.3458 | 69.83 | 2 | 154.0 | 0.4 | 106.1 | 6.6 |

### Limits

As a test, six supercells were drawn from the harmonic phonons' own distribution of displacements, with zero-point motion. This is the rms force that the harmonic constants miss in them, as a share of the whole, at the first of 100, 300 and 600 K where it passes 40%. The test's supercell is smaller than the phonons', and has harmonic constants of its own. A large share need not shift an element's mean frequency much.

| T (K) | All atoms of S11 | O | Se | Ba | Eu |
| --- | --- | --- | --- | --- | --- |
| 600 | 45% | 49% | 38% | 55% | 33% |

Texture, absorption, anomalous scattering and diffuse scattering are left out. The neutron pattern is the nuclei's alone, with no magnetic lines. Neutrons are strongly absorbed by natural Eu, and that absorption is left out. With the force constants interpolated between the supercell's own wave vectors, S11 has imaginary modes down to 0.13i THz, which are left out of any sum that meets them. At q = (0, 1/8, 0) in the conventional cell's reciprocal axes, interpolation gives 0.13i THz, and a supercell that holds that wave vector gives 0.25 THz. So that mode is an artefact of the interpolation. In S11 45% of the rms force at 600 K isn't harmonic, so its values at that temperature and above are rough. No separate long-range electric term is added to the phonons, so the splitting of longitudinal from transverse optical modes is missing at Γ and rough near it.

## Local structure and the atoms' vibrations of polymorph S11

The phonons here are calculated in the learned interatomic potential that was used for the structure search.

Total scattering and X-ray absorption fine structure see distances between atoms, blurred by vibration. Neighbours tend to move together, so the blur is less than their separate motions would give. For two atoms joined by the unit vector d, the mean square relative displacement is σ² = d·U₁·d + d·U₂·d − 2⟨(d·u₁)(d·u₂)⟩, where U is an atom's own mean square displacement and the last term is summed over all the phonons with their phases.

### Polymorph S11

The phonons are the learned potential's, from a supercell of 2106 atoms and a mesh of 8×8×6 wave vectors. Distances are those of its static structure, with no thermal expansion.

#### Near contacts

Each row is a set of contacts that symmetry makes equal, in the first shell of its two elements. Two elements are listed if their shortest distance is within 1.25 times the larger of their nearest-neighbour distances. A shell ends at the widest gap in their distances that begins within 1.35 times the shortest. σ² is in Å². The last column is the share of the two atoms' separate motion at 300 K that their moving together removes.

| Pair | Length (Å) | In the primitive cell | σ² at 20 K | σ² at 100 K | σ² at 200 K | σ² at 300 K | σ² at 450 K | σ² at 600 K | Correlation |
| --- | --- | --- | --- | --- | --- | --- | --- | --- | --- |
| Se–O | 1.676 | 2 | 0.0016 | 0.0016 | 0.0016 | 0.0017 | 0.0019 | 0.0022 | 92% |
| Se–O | 1.679 | 2 | 0.0016 | 0.0016 | 0.0016 | 0.0017 | 0.0019 | 0.0022 | 93% |
| Se–O | 1.686 | 2 | 0.0016 | 0.0016 | 0.0016 | 0.0017 | 0.0020 | 0.0023 | 90% |
| Se–O | 1.687 | 2 | 0.0016 | 0.0016 | 0.0017 | 0.0017 | 0.0020 | 0.0023 | 90% |
| Se–O | 1.691 | 2 | 0.0016 | 0.0016 | 0.0017 | 0.0018 | 0.0020 | 0.0023 | 90% |
| Se–O | 1.694 | 2 | 0.0016 | 0.0017 | 0.0017 | 0.0018 | 0.0020 | 0.0023 | 89% |
| Se–O | 1.698 | 2 | 0.0017 | 0.0017 | 0.0017 | 0.0018 | 0.0021 | 0.0024 | 91% |
| Se–O | 1.699 | 2 | 0.0017 | 0.0017 | 0.0017 | 0.0018 | 0.0021 | 0.0024 | 90% |
| Se–O | 1.706 | 2 | 0.0017 | 0.0017 | 0.0017 | 0.0018 | 0.0021 | 0.0025 | 92% |
| Se–O | 1.711 | 2 | 0.0017 | 0.0017 | 0.0017 | 0.0019 | 0.0021 | 0.0025 | 90% |
| Se–O | 1.718 | 2 | 0.0017 | 0.0017 | 0.0018 | 0.0019 | 0.0022 | 0.0026 | 89% |
| Se–O | 1.719 | 2 | 0.0017 | 0.0018 | 0.0018 | 0.0019 | 0.0022 | 0.0026 | 89% |
| Ba–O | 2.664 | 2 | 0.0051 | 0.0063 | 0.0092 | 0.0128 | 0.0184 | 0.0242 | 51% |
| Ba–O | 2.674 | 2 | 0.0051 | 0.0060 | 0.0087 | 0.0119 | 0.0171 | 0.0225 | 48% |
| Ba–O | 2.685 | 2 | 0.0043 | 0.0052 | 0.0076 | 0.0104 | 0.0148 | 0.0194 | 58% |
| Ba–O | 2.694 | 2 | 0.0055 | 0.0066 | 0.0099 | 0.0137 | 0.0198 | 0.0261 | 52% |
| Ba–O | 2.706 | 2 | 0.0045 | 0.0055 | 0.0081 | 0.0111 | 0.0160 | 0.0209 | 54% |
| Ba–O | 2.706 | 2 | 0.0043 | 0.0053 | 0.0078 | 0.0108 | 0.0155 | 0.0203 | 67% |
| Ba–O | 2.709 | 2 | 0.0047 | 0.0054 | 0.0078 | 0.0106 | 0.0152 | 0.0199 | 67% |
| Ba–O | 2.721 | 2 | 0.0048 | 0.0057 | 0.0084 | 0.0116 | 0.0166 | 0.0218 | 68% |
| Ba–O | 2.723 | 2 | 0.0049 | 0.0057 | 0.0082 | 0.0112 | 0.0160 | 0.0210 | 62% |
| Ba–O | 2.725 | 2 | 0.0057 | 0.0073 | 0.0112 | 0.0157 | 0.0228 | 0.0301 | 41% |
| Ba–O | 2.742 | 2 | 0.0062 | 0.0086 | 0.0137 | 0.0194 | 0.0284 | 0.0375 | 36% |
| Ba–O | 2.748 | 2 | 0.0053 | 0.0065 | 0.0099 | 0.0138 | 0.0200 | 0.0263 | 63% |
| Ba–O | 2.765 | 2 | 0.0049 | 0.0061 | 0.0093 | 0.0129 | 0.0187 | 0.0246 | 57% |
| Ba–O | 2.769 | 2 | 0.0053 | 0.0066 | 0.0101 | 0.0141 | 0.0204 | 0.0269 | 56% |
| Ba–O | 2.777 | 2 | 0.0047 | 0.0061 | 0.0094 | 0.0131 | 0.0189 | 0.0248 | 46% |
| Ba–O | 2.780 | 2 | 0.0062 | 0.0080 | 0.0126 | 0.0177 | 0.0258 | 0.0341 | 35% |
| Ba–O | 2.801 | 2 | 0.0068 | 0.0093 | 0.0151 | 0.0215 | 0.0315 | 0.0417 | 30% |
| Ba–O | 2.815 | 2 | 0.0068 | 0.0095 | 0.0154 | 0.0220 | 0.0323 | 0.0427 | 30% |
| Ba–O | 2.832 | 2 | 0.0059 | 0.0083 | 0.0133 | 0.0188 | 0.0275 | 0.0363 | 35% |
| Ba–O | 2.858 | 2 | 0.0058 | 0.0076 | 0.0119 | 0.0168 | 0.0244 | 0.0322 | 37% |
| Ba–O | 2.865 | 2 | 0.0060 | 0.0079 | 0.0125 | 0.0178 | 0.0259 | 0.0342 | 41% |
| Ba–O | 2.875 | 2 | 0.0062 | 0.0087 | 0.0141 | 0.0200 | 0.0293 | 0.0387 | 29% |
| Ba–O | 2.880 | 2 | 0.0063 | 0.0082 | 0.0130 | 0.0184 | 0.0269 | 0.0355 | 46% |
| Ba–O | 2.901 | 2 | 0.0064 | 0.0083 | 0.0133 | 0.0188 | 0.0275 | 0.0362 | 44% |
| Ba–O | 2.920 | 2 | 0.0064 | 0.0087 | 0.0142 | 0.0202 | 0.0295 | 0.0390 | 30% |
| Ba–O | 2.920 | 2 | 0.0064 | 0.0088 | 0.0143 | 0.0204 | 0.0299 | 0.0395 | 30% |
| Ba–O | 2.937 | 2 | 0.0070 | 0.0106 | 0.0179 | 0.0258 | 0.0379 | 0.0502 | 28% |
| Ba–O | 2.939 | 2 | 0.0068 | 0.0099 | 0.0165 | 0.0237 | 0.0348 | 0.0461 | 33% |
| Ba–O | 2.942 | 2 | 0.0071 | 0.0112 | 0.0190 | 0.0275 | 0.0405 | 0.0536 | 19% |
| Ba–O | 2.952 | 2 | 0.0069 | 0.0104 | 0.0174 | 0.0251 | 0.0369 | 0.0488 | 33% |
| Ba–O | 2.980 | 2 | 0.0078 | 0.0127 | 0.0220 | 0.0318 | 0.0470 | 0.0623 | 30% |
| Ba–O | 2.983 | 2 | 0.0068 | 0.0102 | 0.0170 | 0.0245 | 0.0360 | 0.0476 | 20% |
| Ba–O | 2.985 | 2 | 0.0084 | 0.0148 | 0.0261 | 0.0381 | 0.0563 | 0.0748 | 10% |
| Ba–O | 3.023 | 2 | 0.0074 | 0.0120 | 0.0204 | 0.0295 | 0.0435 | 0.0576 | 4% |
| Ba–O | 3.024 | 2 | 0.0079 | 0.0135 | 0.0237 | 0.0345 | 0.0510 | 0.0676 | 18% |
| Ba–O | 3.090 | 2 | 0.0080 | 0.0136 | 0.0235 | 0.0342 | 0.0505 | 0.0669 | −7% |
| Ba–O | 3.219 | 2 | 0.0073 | 0.0120 | 0.0206 | 0.0298 | 0.0440 | 0.0583 | 6% |
| Ba–O | 3.224 | 2 | 0.0080 | 0.0138 | 0.0241 | 0.0351 | 0.0519 | 0.0689 | −3% |
| Ba–O | 3.243 | 2 | 0.0079 | 0.0138 | 0.0243 | 0.0353 | 0.0522 | 0.0693 | −7% |
| Ba–O | 3.259 | 2 | 0.0077 | 0.0133 | 0.0231 | 0.0335 | 0.0496 | 0.0657 | 3% |
| Ba–O | 3.265 | 2 | 0.0069 | 0.0109 | 0.0183 | 0.0263 | 0.0388 | 0.0513 | 0% |
| Ba–O | 3.278 | 2 | 0.0079 | 0.0131 | 0.0226 | 0.0328 | 0.0484 | 0.0642 | −13% |
| Ba–O | 3.282 | 2 | 0.0075 | 0.0119 | 0.0204 | 0.0294 | 0.0434 | 0.0575 | 4% |
| Ba–O | 3.304 | 2 | 0.0088 | 0.0173 | 0.0310 | 0.0455 | 0.0674 | 0.0895 | −23% |
| Ba–O | 3.321 | 2 | 0.0092 | 0.0190 | 0.0345 | 0.0507 | 0.0753 | 0.1001 | −19% |
| Ba–O | 3.338 | 2 | 0.0083 | 0.0155 | 0.0276 | 0.0403 | 0.0597 | 0.0792 | −4% |
| Ba–O | 3.356 | 2 | 0.0075 | 0.0136 | 0.0237 | 0.0345 | 0.0510 | 0.0676 | −9% |
| Ba–O | 3.402 | 2 | 0.0099 | 0.0211 | 0.0387 | 0.0570 | 0.0848 | 0.1127 | −20% |
| Ba–O | 3.440 | 2 | 0.0073 | 0.0127 | 0.0220 | 0.0320 | 0.0472 | 0.0626 | 5% |
| Ba–O | 3.519 | 2 | 0.0088 | 0.0176 | 0.0317 | 0.0465 | 0.0690 | 0.0917 | −18% |
| Ba–O | 3.523 | 2 | 0.0069 | 0.0111 | 0.0187 | 0.0270 | 0.0397 | 0.0526 | −3% |
| Ba–O | 3.531 | 2 | 0.0068 | 0.0110 | 0.0187 | 0.0270 | 0.0398 | 0.0527 | 8% |
| Ba–O | 3.593 | 2 | 0.0073 | 0.0127 | 0.0219 | 0.0318 | 0.0470 | 0.0622 | −11% |
| Eu–O | 2.257 | 2 | 0.0028 | 0.0030 | 0.0037 | 0.0046 | 0.0061 | 0.0078 | 58% |
| Eu–O | 2.258 | 2 | 0.0028 | 0.0030 | 0.0037 | 0.0046 | 0.0062 | 0.0079 | 56% |
| Eu–O | 2.271 | 2 | 0.0029 | 0.0031 | 0.0038 | 0.0047 | 0.0064 | 0.0081 | 56% |
| Eu–O | 2.276 | 2 | 0.0029 | 0.0031 | 0.0038 | 0.0048 | 0.0065 | 0.0083 | 56% |
| Eu–O | 2.293 | 2 | 0.0030 | 0.0033 | 0.0040 | 0.0051 | 0.0070 | 0.0090 | 53% |
| Eu–O | 2.294 | 2 | 0.0030 | 0.0033 | 0.0040 | 0.0051 | 0.0069 | 0.0089 | 54% |
| Eu–O | 2.296 | 2 | 0.0030 | 0.0033 | 0.0040 | 0.0051 | 0.0070 | 0.0090 | 54% |
| Eu–O | 2.308 | 2 | 0.0031 | 0.0034 | 0.0042 | 0.0053 | 0.0073 | 0.0094 | 51% |
| Eu–O | 2.352 | 2 | 0.0030 | 0.0032 | 0.0042 | 0.0054 | 0.0075 | 0.0096 | 71% |
| Eu–O | 2.356 | 2 | 0.0031 | 0.0033 | 0.0043 | 0.0055 | 0.0076 | 0.0098 | 74% |
| Eu–O | 2.378 | 2 | 0.0028 | 0.0032 | 0.0044 | 0.0058 | 0.0080 | 0.0104 | 67% |
| Eu–O | 2.403 | 2 | 0.0029 | 0.0036 | 0.0050 | 0.0067 | 0.0094 | 0.0122 | 63% |

Where a shell is narrow, a measurement sees its thermal σ² and the static variance of its lengths added together. By kind, and split at any gap of over 0.2 Å, these are:

| Pair | Contacts in the primitive cell | Mean length (Å) | Static variance (Å²) | Thermal σ² at 20 K (Å²) | At 300 K | Range of lengths (Å) | Range of σ² at 300 K |
| --- | --- | --- | --- | --- | --- | --- | --- |
| Se–O | 24 | 1.697 | 0.0002 | 0.0017 | 0.0018 | 1.676 to 1.719 | 0.0017 to 0.0019 |
| Ba–O | 106 | 3.004 | 0.0731 | 0.0067 | 0.0248 | 2.664 to 3.593 | 0.0104 to 0.0570 |
| Eu–O | 24 | 2.312 | 0.0022 | 0.0030 | 0.0052 | 2.257 to 2.403 | 0.0046 to 0.0067 |

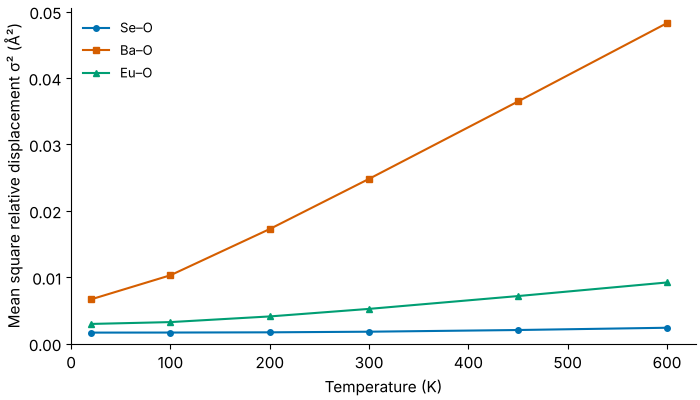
The mean σ² of each kind of near contact in S11. A stiff bond has a small value that rises slowly.

#### Pair distribution

Every pair within 13.5 Å adds a Gaussian of variance σ² at its distance. With ρᵢⱼ(r) the pairs of two elements per Å and per atom, each counted from both of its atoms, ρ the atoms per Å³ and w an element's weight, G(r) = Σ wᵢ·wⱼ·ρᵢⱼ(r)/(⟨w⟩²·r) − 4πr·ρ. Here ρ = 1/17.642. For X-rays w is taken as the atomic number, and for neutrons it is the natural element's scattering length in pymatgen's table. At 300 K, in 1/Å²:

| r (Å) | X-rays | neutrons |
| --- | --- | --- |
| 1.20 | −0.85 | −0.85 |
| 1.30 | −0.93 | −0.93 |
| 1.40 | −1.00 | −1.00 |
| 1.50 | −1.07 | −1.07 |
| 1.60 | −0.94 | −0.58 |
| 1.70 | 0.85 | 4.61 |
| 1.80 | −1.14 | −0.89 |
| 1.90 | −1.35 | −1.35 |
| 2.00 | −1.42 | −1.42 |
| 2.10 | −1.44 | −1.42 |
| 2.20 | −0.87 | −0.60 |
| 2.30 | −0.16 | 0.40 |
| 2.40 | −0.91 | −0.57 |
| 2.50 | −1.33 | −0.68 |
| 2.60 | −0.83 | 0.70 |
| 2.70 | −0.26 | 0.80 |
| 2.80 | −0.15 | 0.78 |
| 2.90 | −0.43 | 0.82 |
| 3.00 | −0.87 | 0.49 |
| 3.10 | −1.23 | 0.21 |
| 3.20 | −1.44 | 0.09 |
| 3.30 | −1.57 | −0.26 |
| 3.40 | −1.35 | −0.67 |
| 3.50 | 0.46 | −0.54 |
| 3.60 | 4.37 | 0.17 |
| 3.70 | 7.04 | 0.56 |
| 3.80 | 5.93 | 0.22 |
| 3.90 | 3.59 | −0.33 |
| 4.00 | 1.55 | −0.83 |
| 4.10 | −0.29 | −1.33 |
| 4.20 | −1.34 | −1.55 |
| 4.30 | −1.05 | −1.01 |
| 4.40 | 0.70 | 0.44 |
| 4.50 | 2.18 | 1.95 |
| 4.60 | 1.09 | 1.96 |
| 4.70 | −0.46 | 1.02 |
| 4.80 | −1.31 | 0.21 |
| 4.90 | −1.75 | −0.15 |
| 5.00 | −1.89 | −0.12 |
| 5.10 | −1.89 | 0.06 |
| 5.20 | −1.87 | 0.19 |
| 5.30 | −1.91 | 0.17 |
| 5.40 | −2.06 | −0.07 |
| 5.50 | −2.17 | −0.41 |
| 5.60 | −1.98 | −0.64 |
| 5.70 | −1.28 | −0.67 |
| 5.80 | −0.31 | −0.61 |
| 5.90 | 0.51 | −0.45 |
| 6.00 | 0.96 | −0.06 |
| 6.10 | 0.89 | 0.47 |
| 6.20 | 0.61 | 0.90 |
| 6.30 | 0.90 | 1.10 |
| 6.40 | 0.75 | 0.73 |
| 6.50 | 0.17 | 0.08 |
| 6.60 | 0.46 | −0.01 |
| 6.70 | 0.76 | 0.15 |
| 6.80 | 0.14 | −0.11 |
| 6.90 | −1.07 | −0.72 |
| 7.00 | −1.41 | −1.05 |
| 7.10 | −0.16 | −0.83 |
| 7.20 | 2.42 | −0.27 |
| 7.30 | 5.06 | 0.34 |
| 7.40 | 5.69 | 0.68 |
| 7.50 | 4.08 | 0.70 |
| 7.60 | 1.99 | 0.59 |
| 7.70 | 0.36 | 0.40 |
| 7.80 | −0.86 | 0.21 |
| 7.90 | −1.73 | 0.08 |
| 8.00 | −2.54 | −0.23 |

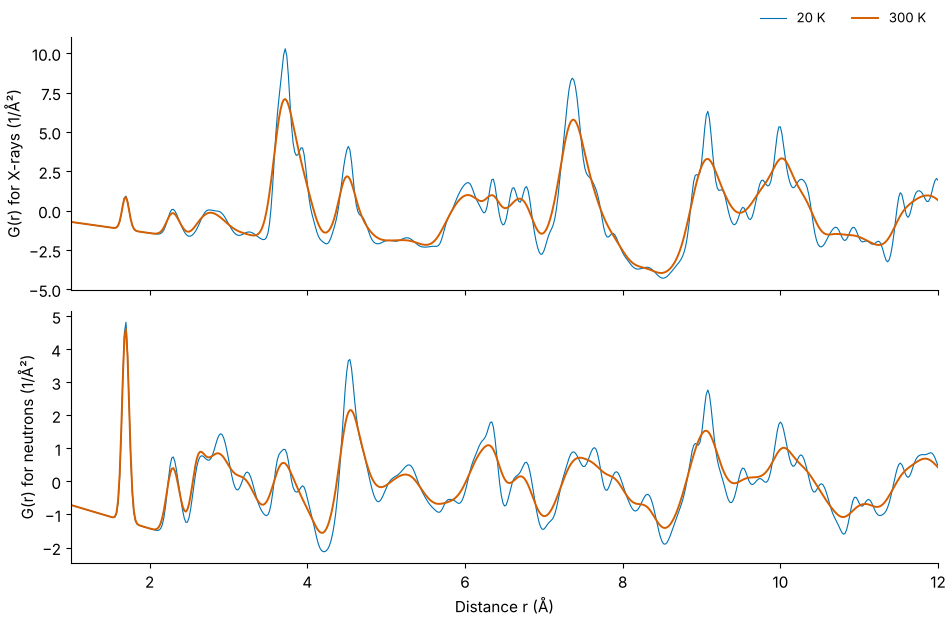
The reduced pair distribution function of S11 at 20 and 300 K, weighted for X-rays and for neutrons. The peaks' widths come from harmonic vibration alone, with no instrument's blur.

#### Kinetic energies and isotopes

An atom's kinetic energy K is half of its share of every mode's energy, and its mean force constant is its mass times its mean square angular frequency. K exceeds the classical 3kT/2 by an amount that, when hot, goes as the force constant over the mass, so among one element's sites the stiffest draws the heavy isotopes most. Modes too soft to count elsewhere are given their classical energy here. For a nominal isotope one unit heavier than the element's mean mass m, whether or not it has one, ln β = (K/kT − 3/2)/(m + 1), to first order in the mass. For the first site below at 300 K that is (46.789/25.852 − 1.5)/(16.00 + 1) = 18.23×10⁻³. Between two phases at equilibrium the difference of their 1000 ln β is the vibrational part of the fractionation, per thousand. In the heaviest elements the nucleus's size matters more.

| Element | Atoms | Nearest neighbour (Å) | K at 20 K (meV) | K at 300 K | K at 600 K | Force constant (N/m) | 1000 ln β at 300 K | At 600 K |
| --- | --- | --- | --- | --- | --- | --- | --- | --- |
| O | 2 | 2.294 | 29.254 | 46.789 | 81.760 | 109 | 18.23 | 4.78 |
| O | 2 | 2.293 | 28.558 | 46.566 | 81.647 | 106 | 17.72 | 4.65 |
| O | 2 | 1.694 | 37.253 | 53.277 | 85.657 | 215 | 32.99 | 9.22 |
| O | 2 | 1.719 | 36.570 | 52.748 | 85.318 | 205 | 31.79 | 8.83 |
| O | 2 | 1.718 | 36.651 | 52.867 | 85.396 | 208 | 32.06 | 8.92 |
| O | 2 | 1.711 | 38.620 | 53.906 | 85.987 | 223 | 34.42 | 9.59 |
| O | 2 | 1.676 | 38.895 | 54.425 | 86.367 | 235 | 35.60 | 10.02 |
| O | 2 | 1.699 | 37.412 | 53.336 | 85.674 | 215 | 33.13 | 9.24 |
| O | 2 | 1.679 | 38.244 | 54.144 | 86.197 | 230 | 34.97 | 9.83 |
| O | 2 | 1.691 | 37.423 | 53.435 | 85.755 | 218 | 33.35 | 9.33 |
| O | 2 | 1.698 | 37.554 | 53.417 | 85.720 | 216 | 33.31 | 9.29 |
| O | 2 | 1.706 | 39.740 | 54.464 | 86.294 | 232 | 35.69 | 9.94 |
| O | 2 | 1.686 | 36.803 | 53.477 | 85.823 | 220 | 33.45 | 9.41 |
| O | 2 | 1.687 | 37.286 | 53.596 | 85.876 | 221 | 33.72 | 9.47 |
| O | 2 | 2.271 | 28.928 | 46.845 | 81.806 | 110 | 18.36 | 4.84 |
| O | 2 | 2.257 | 30.591 | 47.627 | 82.230 | 121 | 20.14 | 5.32 |
| Se | 2 | 1.686 | 24.617 | 46.922 | 82.070 | 589 | 3.94 | 1.09 |
| Se | 2 | 1.676 | 25.042 | 47.205 | 82.246 | 613 | 4.08 | 1.13 |
| Se | 2 | 1.679 | 24.827 | 47.156 | 82.218 | 609 | 4.05 | 1.13 |
| Se | 2 | 1.687 | 24.716 | 46.910 | 82.060 | 588 | 3.93 | 1.09 |
| Ba | 2 | 2.723 | 8.701 | 39.585 | 77.964 | 89 | 0.23 | 0.06 |
| Ba | 2 | 2.664 | 9.229 | 39.653 | 77.998 | 97 | 0.24 | 0.06 |
| Ba | 2 | 2.694 | 8.743 | 39.604 | 77.974 | 91 | 0.23 | 0.06 |
| Ba | 2 | 2.674 | 8.937 | 39.620 | 77.982 | 93 | 0.24 | 0.06 |
| Ba | 1 | 2.706 | 9.016 | 39.613 | 77.978 | 92 | 0.23 | 0.06 |
| Ba | 1 | 2.685 | 9.155 | 39.645 | 77.994 | 96 | 0.24 | 0.06 |
| Eu | 2 | 2.258 | 13.578 | 40.692 | 78.530 | 236 | 0.48 | 0.12 |
| Eu | 2 | 2.257 | 13.690 | 40.706 | 78.537 | 238 | 0.49 | 0.12 |

### Limits

As a test, six supercells were drawn from the harmonic phonons' own distribution of displacements, with zero-point motion. This is the rms force that the harmonic constants miss in them, as a share of the whole, at the first of 100, 300 and 600 K where it passes 40%. The test's supercell is smaller than the phonons', and has harmonic constants of its own. A large share need not shift an element's mean frequency much.

| T (K) | All atoms of S11 | O | Se | Ba | Eu |
| --- | --- | --- | --- | --- | --- |
| 600 | 45% | 49% | 38% | 55% | 33% |

The motion is harmonic, so the peaks are symmetric. These values have no error bar of their own. With the force constants interpolated between the supercell's own wave vectors, S11 has imaginary modes down to 0.13i THz, which are left out of any sum that meets them. At q = (0, 1/8, 0) in the conventional cell's reciprocal axes, interpolation gives 0.13i THz, and a supercell that holds that wave vector gives 0.25 THz. So that mode is an artefact of the interpolation. The potential has no spins, so magnetic order, its heat capacity and its coupling to the lattice are left out. In S11 45% of the rms force at 600 K isn't harmonic, so its values at that temperature and above are rough. No separate long-range electric term is added to the phonons, so the splitting of longitudinal from transverse optical modes is missing at Γ and rough near it. The Ba–O shell has no clear end, as the next distance after 3.593 Å is 3.737 Å. Neutrons are strongly absorbed by natural Eu, and that absorption is left out.

## Optical properties of Ba5Eu2Se4O16 in polymorph S11

It is one ordered structure, in space group P-1.

#### Set-up

The cell has 54 atoms, and these vectors in Å, which fix the axes x, y and z and all fractional coordinates: a₁ = (8.9020, 0.0160, -0.0265); a₂ = (-0.0358, 9.0647, 0.0374); a₃ = (-0.3043, -0.0684, 11.7954). The ground state is that of r²SCAN+rVV10 in VASP, at 600 eV on a 2×2×2 mesh, with 408 valence electrons. A Hubbard U − J of 6.7 eV on the f shell of Eu is added, as calculated in VASP for this composition, chosen within the range tried to match HSE06's gap, and the structure is kept as it was relaxed, without a U and with the relaxation's own spins. The spins are in the lowest collinear order that was found for a cell of 54 atoms, with opposed sublattices. Another run from that start ended 0.13 eV per cell lower, at E0 = -848.34401 eV, so this one has probably filled other orbitals of an open shell than the lowest state does.

```
       N       E                     dE             d eps       ncg     rms          rms(c)
DAV:   1     0.727940001406E+04    0.72794E+04   -0.17894E+05  8640   0.190E+03
DAV:   2     0.118004539351E+04   -0.60994E+04   -0.58547E+04 11790   0.784E+02
DAV:   3    -0.662448287521E+03   -0.18425E+04   -0.16965E+04 14280   0.382E+02
DAV:   4    -0.984936918234E+03   -0.32249E+03   -0.31481E+03 15765   0.194E+02
DAV:   5    -0.100203730962E+04   -0.17100E+02   -0.16913E+02 16230   0.562E+01
DAV:   6    -0.100295262150E+04   -0.91531E+00   -0.91025E+00 16275   0.121E+01    0.101E+02
DAV:   7    -0.868514689029E+03    0.13444E+03   -0.26522E+01 12645   0.209E+01    0.937E+01
DAV:   8    -0.847562248135E+03    0.20952E+02   -0.10098E+02 15240   0.380E+01    0.853E+01
DAV:   9    -0.847193502825E+03    0.36875E+00   -0.25677E+01 15630   0.205E+01    0.104E+02
DAV:  10    -0.847972436485E+03   -0.77893E+00   -0.25114E+00 15810   0.907E+00    0.124E+02
DAV:  11    -0.845837082511E+03    0.21354E+01   -0.81316E+00 15345   0.101E+01    0.109E+02
DAV:  12    -0.845292164405E+03    0.54492E+00   -0.47972E+00 14760   0.204E+01    0.750E+01
DAV:  13    -0.846270155401E+03   -0.97799E+00   -0.70807E+00 15315   0.260E+01    0.332E+01
DAV:  14    -0.845829872688E+03    0.44028E+00   -0.22677E+00 13980   0.176E+01    0.362E+01
DAV:  15    -0.846289167966E+03   -0.45930E+00   -0.96392E-01 15645   0.365E+00    0.355E+01
DAV:  16    -0.847098296243E+03   -0.80913E+00   -0.15363E+00 15780   0.590E+00    0.263E+01
DAV:  17    -0.847570775366E+03   -0.47248E+00   -0.11278E+00 14985   0.793E+00    0.171E+01
DAV:  18    -0.847758864501E+03   -0.18809E+00   -0.49701E-01 16410   0.455E+00    0.130E+01
DAV:  19    -0.847787783388E+03   -0.28919E-01   -0.16500E-01 15585   0.312E+00    0.128E+01
DAV:  20    -0.847827537902E+03   -0.39755E-01   -0.44242E-02 14955   0.121E+00    0.131E+01
DAV:  21    -0.847925694822E+03   -0.98157E-01   -0.16408E-01 14970   0.381E+00    0.104E+01
DAV:  22    -0.848053687524E+03   -0.12799E+00   -0.93442E-02 15000   0.170E+00    0.972E+00
DAV:  23    -0.848043422569E+03    0.10265E-01   -0.24711E-01 13575   0.534E+00    0.992E+00
DAV:  24    -0.848046953916E+03   -0.35313E-02   -0.73810E-02 14160   0.828E-01    0.692E+00
DAV:  25    -0.848061416609E+03   -0.14463E-01   -0.10589E-02 16200   0.638E-01    0.682E+00
DAV:  26    -0.848147565365E+03   -0.86149E-01   -0.12578E-01 14520   0.396E+00    0.170E+01
DAV:  27    -0.848113670588E+03    0.33895E-01   -0.41824E-02 14970   0.169E+00    0.150E+01
DAV:  28    -0.848102030311E+03    0.11640E-01   -0.56263E-02 13875   0.232E+00    0.148E+01
DAV:  29    -0.848093942414E+03    0.80879E-02   -0.11009E-01 15660   0.285E+00    0.691E+00
DAV:  30    -0.848086132218E+03    0.78102E-02   -0.75778E-02 15810   0.198E+00    0.105E+01
DAV:  31    -0.848078851299E+03    0.72809E-02   -0.22541E-02 15855   0.523E-01    0.147E+01
DAV:  32    -0.848122183152E+03   -0.43332E-01   -0.68961E-02 14505   0.229E+00    0.739E+00
DAV:  33    -0.848127852986E+03   -0.56698E-02   -0.15639E-02 15795   0.379E-01    0.889E+00
DAV:  34    -0.848130589954E+03   -0.27370E-02   -0.23289E-03 15915   0.321E-01    0.987E+00
DAV:  35    -0.848196012049E+03   -0.65422E-01   -0.18084E-01 13770   0.405E+00    0.206E+01
DAV:  36    -0.848194142620E+03    0.18694E-02   -0.43067E-02 14970   0.674E-01    0.128E+01
DAV:  37    -0.848196824132E+03   -0.26815E-02   -0.48379E-03 15600   0.428E-01    0.127E+01
DAV:  38    -0.848201137650E+03   -0.43135E-02   -0.62550E-03 15465   0.543E-01    0.126E+01
DAV:  39    -0.848203714829E+03   -0.25772E-02   -0.21718E-03 15465   0.251E-01    0.141E+01
DAV:  40    -0.848203701822E+03    0.13007E-04   -0.74800E-04 14790   0.988E-02    0.144E+01
DAV:  41    -0.848207152220E+03   -0.34504E-02   -0.66546E-04 13530   0.209E-01    0.151E+01
DAV:  42    -0.848206810103E+03    0.34212E-03   -0.97660E-03 14970   0.860E-01    0.135E+01
DAV:  43    -0.848206317678E+03    0.49243E-03   -0.58723E-03 16185   0.368E-01    0.105E+01
DAV:  44    -0.848206216766E+03    0.10091E-03   -0.10040E-03 15645   0.176E-01    0.909E+00
DAV:  45    -0.848205943932E+03    0.27283E-03   -0.67142E-03 14400   0.709E-01    0.621E+00
DAV:  46    -0.848206150512E+03   -0.20658E-03   -0.38122E-03 16230   0.341E-01    0.312E+00
DAV:  47    -0.848206610541E+03   -0.46003E-03   -0.84032E-04 15090   0.167E-01    0.236E+00
DAV:  48    -0.848207668023E+03   -0.10575E-02   -0.13331E-03 14205   0.298E-01    0.523E-01
DAV:  49    -0.848208209248E+03   -0.54123E-03   -0.72413E-04 15225   0.135E-01    0.129E+00
DAV:  50    -0.848208629114E+03   -0.41987E-03   -0.20961E-04 14100   0.890E-02    0.183E+00
DAV:  51    -0.848210734646E+03   -0.21055E-02   -0.40187E-04 13785   0.203E-01    0.200E+00
DAV:  52    -0.848213601492E+03   -0.28668E-02   -0.90258E-04 13530   0.304E-01    0.199E+00
DAV:  53    -0.848214709430E+03   -0.11079E-02   -0.50101E-04 13275   0.115E-01    0.207E+00
DAV:  54    -0.848214638393E+03    0.71037E-04   -0.54420E-05  9000   0.287E-02    0.207E+00
DAV:  55    -0.848214278148E+03    0.36025E-03   -0.26350E-05  7500   0.454E-02    0.173E+00
DAV:  56    -0.848214830491E+03   -0.55234E-03   -0.45617E-05  8955   0.687E-02    0.152E+00
DAV:  57    -0.848216515957E+03   -0.16855E-02   -0.40128E-04 13785   0.195E-01    0.803E-01
DAV:  58    -0.848217500994E+03   -0.98504E-03   -0.14342E-04 11655   0.100E-01    0.863E-01
DAV:  59    -0.848218807673E+03   -0.13067E-02   -0.17277E-04 11160   0.118E-01    0.894E-01
DAV:  60    -0.848218859901E+03   -0.52229E-04   -0.50166E-05  8580   0.229E-02    0.900E-01
DAV:  61    -0.848217655492E+03    0.12044E-02   -0.10113E-04  9510   0.112E-01    0.870E-01
DAV:  62    -0.848217921717E+03   -0.26623E-03   -0.41678E-05 10050   0.606E-02    0.503E-01
DAV:  63    -0.848217866232E+03    0.55485E-04   -0.12188E-05  6525   0.163E-02    0.481E-01
DAV:  64    -0.848217524188E+03    0.34204E-03   -0.95209E-06  6450   0.352E-02    0.477E-01
DAV:  65    -0.848215512338E+03    0.20118E-02   -0.34450E-04 11220   0.185E-01    0.583E-01
DAV:  66    -0.848216913809E+03   -0.14015E-02   -0.15727E-04 10200   0.139E-01    0.538E-01
DAV:  67    -0.848217141095E+03   -0.22729E-03   -0.29158E-05  8340   0.499E-02    0.791E-01
DAV:  68    -0.848216847763E+03    0.29333E-03   -0.93337E-06  6060   0.340E-02    0.821E-01
DAV:  69    -0.848216891476E+03   -0.43713E-04   -0.63321E-06  5940   0.228E-02    0.949E-01
DAV:  70    -0.848215879830E+03    0.10116E-02   -0.72188E-05  9015   0.984E-02    0.804E-01
DAV:  71    -0.848214945989E+03    0.93384E-03   -0.94251E-05 10470   0.987E-02    0.480E-01
DAV:  72    -0.848213947171E+03    0.99882E-03   -0.18979E-04 13080   0.122E-01    0.337E-01
DAV:  73    -0.848212525295E+03    0.14219E-02   -0.23874E-04 11925   0.135E-01    0.657E-01
DAV:  74    -0.848212563464E+03   -0.38168E-04   -0.57098E-05  8550   0.255E-02    0.677E-01
DAV:  75    -0.848212540935E+03    0.22529E-04   -0.47520E-06  5805   0.191E-02    0.611E-01
DAV:  76    -0.848211952839E+03    0.58810E-03   -0.33915E-05  7260   0.635E-02    0.530E-01
DAV:  77    -0.848215440849E+03   -0.34880E-02   -0.95315E-04 13530   0.343E-01    0.373E-01
DAV:  78    -0.848215337154E+03    0.10370E-03   -0.10649E-04 11085   0.327E-02    0.434E-01
DAV:  79    -0.848215840973E+03   -0.50382E-03   -0.19690E-05  7365   0.553E-02    0.423E-01
DAV:  80    -0.848217190154E+03   -0.13492E-02   -0.15691E-04 10785   0.134E-01    0.311E-01
DAV:  81    -0.848217345393E+03   -0.15524E-03   -0.37523E-05  8640   0.259E-02    0.305E-01
DAV:  82    -0.848215373125E+03    0.19723E-02   -0.29275E-04 11100   0.191E-01    0.307E-01
DAV:  83    -0.848215735903E+03   -0.36278E-03   -0.47451E-05  8820   0.469E-02    0.356E-01
DAV:  84    -0.848215736901E+03   -0.99753E-06   -0.10083E-05  5985   0.144E-02
   1 F= -.84821574E+03 E0= -.84821574E+03  d E =-.347167E-35  mag=    -0.0000
```

Its density was then held while many empty bands were found on other meshes. ε₂ is the sum of the squared dipoles of all the vertical transitions at each energy, broadened by Gaussians of 0.1 eV, since tetrahedra need too much memory in so large a cell. This treats electrons and holes as independent, so it has no excitons, no local fields and no transitions that need a phonon. These are the optical run's main settings.

```
ENCUT = 600
NBANDS = 471
ISMEAR = 0
SIGMA = 0.1
ISPIN = 2
LDAU = True
LDAUL = -1 -1 -1 3
LDAUU = 0.0 0.0 0.0 6.7
METAGGA = R2SCAN
LUSE_VDW = True
BPARAM = 11.95
CPARAM = 0.0093
ICHARG = 11
LOPTICS = True
OMEGAMAX = 120
NEDOS = 12001
CSHIFT = 1e-06
```

#### Convergence

On the 2×1×1 mesh VASP's real part begins with the static tensor:

```
  frequency dependent      REAL DIELECTRIC FUNCTION (independent particle, no local field effects) density-density
     E(ev)        X           Y           Z
    0.000000    3.611678    3.782080    3.535755
```

On the 3×2×2 mesh VASP's real part begins with the static tensor:

```
  frequency dependent      REAL DIELECTRIC FUNCTION (independent particle, no local field effects) density-density
     E(ev)        X           Y           Z
    0.000000    3.608505    3.639347    3.440717
```

| Mesh | Distinct points | Bands | Complete to (eV) | Least direct gap (eV) | ε₁(0) along x | Along y | Along z | Mean |
| --- | --- | --- | --- | --- | --- | --- | --- | --- |
| 2×1×1 | 2 | 480 | 18.19 | 2.972 | 3.611 | 3.782 | 3.535 | 3.643 |
| 3×2×2 | 8 | 480 | 18.11 | 2.930 | 3.608 | 3.639 | 3.441 | 3.563 |

A run is complete up to its top band's lowest level, measured from the valence top. VASP rounds the number of bands up to suit its processors, so two meshes can have unlike numbers. The finer mesh is the one used from here on. As a check, the static limit was also summed directly from the dipoles at the mesh's points, as ε = 1 + (8π e²/V) Σ w r²/ΔE, where r² is the squared dipole as a mean over x, y and z, with e² = 14.400 eV Å, V = 951.78 Å³ and w each point's weight with its spins. That gives 3.563, against 3.563 from VASP. Up to 16 eV, where both runs are complete, this sum is 3.194 on the coarser mesh and 3.108 on the finer. The table shows how this sum and the oscillator strengths build up with the transitions' energy.

| Up to (eV) | ε₁(0) so far | Electrons' worth of strength |
| --- | --- | --- |
| 3 | 1.000 | 0.00 |
| 4 | 1.016 | 0.14 |
| 5 | 1.071 | 0.99 |
| 6 | 1.347 | 6.88 |
| 7 | 1.675 | 16.45 |
| 8 | 1.987 | 28.55 |
| 9 | 2.243 | 41.27 |
| 10 | 2.508 | 57.82 |
| 12 | 2.855 | 86.27 |
| 14 | 3.011 | 104.07 |
| 16 | 3.108 | 119.27 |
| 18 | 3.273 | 152.20 |
| 20 | 3.427 | 190.48 |
| 22 | 3.488 | 208.58 |
| 24 | 3.513 | 217.89 |
| 26 | 3.529 | 224.72 |
| 28 | 3.544 | 232.06 |
| 30 | 3.555 | 238.23 |
| all | 3.563 | 244.11 |

A complete set of bands would give about the cell's 408 electrons, so 164 are missing, all in transitions above 18.11 eV. One electron's strength at the energy ΔE adds (4π e² ħ²/mV)/ΔE² = 1.45 eV²/ΔE² to the static permittivity. So the permittivity here is too low, by at most 164 × 1.45/18.11² = 0.72, and by less as far as those transitions lie higher.

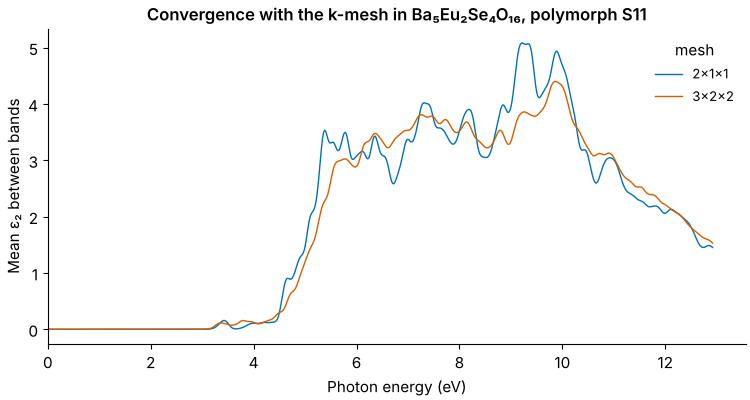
The mean ε₂ of transitions between bands on each k-mesh, as calculated, with no shift and no further smoothing.

#### The gap

The band edges were sought on the finer mesh and in a further run at the held density, at Γ and at the points where the band edges lay without a U. These are VASP's levels in eV round the gap, where the edges and the least direct gap lie. The two spins have the same levels, so either stands for both.

```
 spin component 1
 k-point     4 :       0.0000    0.0000    0.0000
  band No.  band energies     occupation
    203       3.4057      1.00000
    204       3.6000      1.00000
    205       6.5724      0.00000
    206       6.6754      0.00000
 spin component 1
 k-point     4 :       0.3333    0.5000    0.0000
  band No.  band energies     occupation
    203       3.1308      1.00000
    204       3.2210      1.00000
    205       6.5047      0.00000
    206       6.6206      0.00000
 spin component 1
 k-point     1 :       0.0000    0.5000    0.5000
  band No.  band energies     occupation
    203       3.3827      1.00000
    204       3.5802      1.00000
    205       6.5102      0.00000
    206       6.6709      0.00000
```

So r²SCAN+rVV10+U has the valence top at Γ and the conduction bottom at (0.333, 0.5, 0), and its gap is 6.5047 − 3.6000 = 2.905 eV. The least direct gap is 2.930 eV, at (0, 0.5, 0.5).

A semilocal functional tends to make gaps too narrow, so the levels were calculated again in the hybrid HSE06, with no U. A gap needs fewer k-points than a spectrum does. It was run at 500 eV on a 2×2×1 mesh, with the points where the band edges lay without a U added at no weight where the mesh lacks them. r²SCAN+U was run first with the same settings and no rVV10, to give the starting orbitals and a gap to compare with.

```
 spin component 1
 k-point     1 :       0.0000    0.0000    0.0000
  band No.  band energies     occupation
    203       3.5090      1.00000
    204       3.6676      1.00000
    205       6.6529      0.00000
    206       6.7458      0.00000
 spin component 1
 k-point     2 :       0.5000    0.0000    0.0000
  band No.  band energies     occupation
    203       3.5038      1.00000
    204       3.6007      1.00000
    205       6.6061      0.00000
    206       6.7016      0.00000
```

Its gap is 6.6061 − 3.6676 = 2.938 eV, and its least direct gap among these few points 2.985 eV. The hybrid then took these settings and cycles.

```
ENCUT = 500
NBANDS = 240
ISPIN = 2
GGA = PE
LHFCALC = True
HFSCREEN = 0.20787
PRECFOCK = Fast
```

```
       N       E                     dE             d eps       ncg     rms          rms(c)
DAV:   1    -0.500468566733E+03   -0.50047E+03   -0.13773E+01  8288   0.187E+01    0.408E+01
DAV:   2    -0.500692699608E+03   -0.22413E+00   -0.17695E+00 10832   0.676E+00    0.396E+01
DAV:   3    -0.500711607803E+03   -0.18908E-01   -0.22059E-01 10480   0.255E+00    0.293E+01
DAV:   4    -0.500719487741E+03   -0.78799E-02   -0.51214E-02 10064   0.113E+00    0.220E+01
DAV:   5    -0.500724082495E+03   -0.45948E-02   -0.18727E-02  7600   0.755E-01    0.163E+01
DAV:   6    -0.500729732613E+03   -0.56501E-02   -0.13738E-02  7344   0.714E-01    0.121E+01
DAV:   7    -0.500735663665E+03   -0.59311E-02   -0.94676E-03  6400   0.714E-01    0.900E+00
DAV:   8    -0.500741301914E+03   -0.56382E-02   -0.75487E-03  6416   0.699E-01    0.671E+00
DAV:   9    -0.500746678941E+03   -0.53770E-02   -0.62985E-03  5648   0.684E-01    0.503E+00
DAV:  10    -0.500751708196E+03   -0.50293E-02   -0.65987E-03  6496   0.666E-01    0.378E+00
DAV:  11    -0.500756379061E+03   -0.46709E-02   -0.61973E-03  5952   0.648E-01    0.284E+00
DAV:  12    -0.500760641254E+03   -0.42622E-02   -0.64223E-03  6608   0.627E-01    0.215E+00
DAV:  13    -0.500764426231E+03   -0.37850E-02   -0.56250E-03  6064   0.601E-01    0.164E+00
DAV:  14    -0.500767674078E+03   -0.32478E-02   -0.53249E-03  6336   0.580E-01    0.128E+00
DAV:  15    -0.500770344188E+03   -0.26701E-02   -0.40491E-03  5792   0.549E-01    0.101E+00
DAV:  16    -0.500772554966E+03   -0.22108E-02   -0.45723E-03  6176   0.517E-01    0.822E-01
DAV:  17    -0.500774304030E+03   -0.17491E-02   -0.37551E-03  5472   0.483E-01    0.689E-01
DAV:  18    -0.500775620038E+03   -0.13160E-02   -0.33478E-03  5968   0.456E-01    0.594E-01
DAV:  19    -0.500776596490E+03   -0.97645E-03   -0.28099E-03  5472   0.416E-01    0.525E-01
DAV:  20    -0.500777288321E+03   -0.69183E-03   -0.25524E-03  5600   0.384E-01    0.471E-01
DAV:  21    -0.500777755299E+03   -0.46698E-03   -0.18506E-03  5168   0.348E-01
   1 F= -.50077776E+03 E0= -.50077776E+03  d E =-.157454E-32  mag=     0.0000
```

These are its levels at every point that was run, in spin 1.

```
 spin component 1
 k-point     1 :       0.0000    0.0000    0.0000
  band No.  band energies     occupation
    203       2.6800      1.00000
    204       3.0687      1.00000
    205       6.2722      0.00000
    206       6.3303      0.00000
 k-point     2 :       0.5000    0.0000    0.0000
  band No.  band energies     occupation
    203       2.6162      1.00000
    204       2.9448      1.00000
    205       6.2271      0.00000
    206       6.2543      0.00000
 k-point     3 :       0.0000    0.5000    0.0000
  band No.  band energies     occupation
    203       2.6627      1.00000
    204       2.7234      1.00000
    205       6.2285      0.00000
    206       6.3118      0.00000
 k-point     4 :       0.5000    0.5000    0.0000
  band No.  band energies     occupation
    203       2.4331      1.00000
    204       2.4850      1.00000
    205       6.1846      0.00000
    206       6.2388      0.00000
 k-point     5 :       0.3333    0.0000    0.5000
  band No.  band energies     occupation
    203       2.6192      1.00000
    204       2.9665      1.00000
    205       6.2379      0.00000
    206       6.2753      0.00000
 k-point     6 :       0.3333    0.3333    0.0000
  band No.  band energies     occupation
    203       2.5154      1.00000
    204       2.5930      1.00000
    205       6.2046      0.00000
    206       6.2597      0.00000
```

The valence top lies at Γ and the conduction bottom at (0.5, 0.5, 0), so the gap is 6.1846 − 3.0687 = 3.116 eV. Among these points the least direct gap is 3.204 eV, at Γ. At the same settings the hybrid thus changes the gap by +0.177 eV. Those settings, with no rVV10, a lower cutoff and fewer points, take the gap from r²SCAN+rVV10+U's 2.905 to 2.938 eV, which no error bar here covers. Against the gap of the spectrum's own bands, HSE06's lies 3.1159 − 2.9047 = 0.2112 eV higher. Moving all their empty levels up by that puts their least direct gap at 2.930 + 0.211 = 3.14 eV.

U was chosen so that r²SCAN+U gives HSE06's gap in this composition, so the two gaps agree largely by construction.

Heavy atoms' orbitals make up part of the band edges, so r²SCAN+U was also run with spinors and spin–orbit coupling, self-consistently on a 2×2×1 mesh with the points where the band edges lay without a U added, and with the spins along z. These are the edges without the coupling, and then with it, where each level holds one electron.

```
 spin component 1
 k-point     1 :       0.0000    0.0000    0.0000
  band No.  band energies     occupation
    203       3.5079      1.00000
    204       3.6668      1.00000
    205       6.6488      0.00000
    206       6.7521      0.00000
 spin component 1
 k-point     2 :       0.5000    0.0000    0.0000
  band No.  band energies     occupation
    203       3.5029      1.00000
    204       3.5994      1.00000
    205       6.6010      0.00000
    206       6.7091      0.00000
```

```
 k-point     1 :       0.0000    0.0000    0.0000
  band No.  band energies     occupation
    405       3.4950      1.00000
    406       3.5941      1.00000
    407       3.7776      1.00000
    408       3.9244      1.00000
    409       6.1407      0.00000
    410       6.4872      0.00000
    411       6.6230      0.00000
    412       7.3197      0.00000
 k-point     4 :       0.5000    0.5000    0.0000
  band No.  band energies     occupation
    405       3.1332      1.00000
    406       3.1570      1.00000
    407       3.2118      1.00000
    408       3.2476      1.00000
    409       6.0807      0.00000
    410       6.4881      0.00000
    411       6.5372      0.00000
    412       7.3148      0.00000
```

The gap goes from 6.6010 − 3.6668 = 2.934 eV to 6.0807 − 3.9244 = 2.156 eV, a change of -0.778 eV. Added to HSE06's gap, that gives 2.34 eV. The spectrum below leaves the coupling out.

#### Which transitions are allowed

A transition's oscillator strength along an axis is f = ΔE |r|² / (ħ²/2m), with r the dipole between its two states, read from VASP's file WAVEDER. It is added up over degenerate levels, for one spin. ħ²/2m is 3.810 eV Å². Here and below, physical constants are CODATA's. V1 is the highest filled band and C1 the lowest empty one. Here a transition counts as allowed if f reaches 0.05 along some axis, as forbidden if it stays under 0.001, and as weak in between. These are the lowest at the points of the further run, among those from at most the 11 highest filled bands to at most the 7 lowest empty ones, with r²SCAN+rVV10+U's own energies.

At (0, 0.5, 0.5):

| ΔE (eV) | From | To | r² along x, y, z (Å²) | f along x | f along y | f along z | Kind |
| --- | --- | --- | --- | --- | --- | --- | --- |
| 2.930 | V1 (O p 86%) | C1 (Eu f 96%) | 0.0000, 0.0000, 0.0001 | 0.0000 | 0.0000 | 0.0001 | forbidden |
| 3.091 | V1 (O p 86%) | C2 (Eu f 94%) | 0.0002, 0.0071, 0.0000 | 0.0002 | 0.0058 | 0.0000 | weak |
| 3.128 | V2 (O p 83%) | C1 (Eu f 96%) | 0.0005, 0.0015, 0.0000 | 0.0004 | 0.0012 | 0.0000 | weak |
| 3.288 | V2 (O p 83%) | C2 (Eu f 94%) | 0.0003, 0.0000, 0.0013 | 0.0003 | 0.0000 | 0.0011 | weak |
| 3.420 | V3 (O p 94%) | C1 (Eu f 96%) | 0.0139, 0.0001, 0.0000 | 0.0125 | 0.0001 | 0.0000 | weak |
| 3.444 | V4 (O p 94%) | C1 (Eu f 96%) | 0.0132, 0.0015, 0.0000 | 0.0119 | 0.0013 | 0.0000 | weak |
| 3.580 | V3 (O p 94%) | C2 (Eu f 94%) | 0.0041, 0.0108, 0.0000 | 0.0039 | 0.0102 | 0.0000 | weak |
| 3.605 | V4 (O p 94%) | C2 (Eu f 94%) | 0.0038, 0.0132, 0.0000 | 0.0036 | 0.0125 | 0.0000 | weak |
| 3.665 | V5 (O p 90%) | C1 (Eu f 96%) | 0.0001, 0.0000, 0.0000 | 0.0001 | 0.0000 | 0.0000 | forbidden |
| 3.717 | V6 (O p 90%) | C1 (Eu f 96%) | 0.0001, 0.0036, 0.0000 | 0.0001 | 0.0035 | 0.0000 | weak |

At (0.333, 0, 0.5):

| ΔE (eV) | From | To | r² along x, y, z (Å²) | f along x | f along y | f along z | Kind |
| --- | --- | --- | --- | --- | --- | --- | --- |
| 3.186 | V1 (O p 88%) | C1 (Eu f 94%) | 0.0018, 0.0000, 0.0002 | 0.0015 | 0.0000 | 0.0001 | weak |
| 3.222 | V2 (O p 85%) | C1 (Eu f 94%) | 0.0003, 0.0008, 0.0007 | 0.0003 | 0.0006 | 0.0006 | forbidden |
| 3.255 | V1 (O p 88%) | C2 (Eu f 95%) | 0.0004, 0.0001, 0.0000 | 0.0004 | 0.0001 | 0.0000 | forbidden |
| 3.291 | V3 (O p 92%) | C1 (Eu f 94%) | 0.0220, 0.0128, 0.0000 | 0.0190 | 0.0111 | 0.0000 | weak |
| 3.292 | V2 (O p 85%) | C2 (Eu f 95%) | 0.0008, 0.0011, 0.0000 | 0.0007 | 0.0009 | 0.0000 | forbidden |
| 3.360 | V3 (O p 92%) | C2 (Eu f 95%) | 0.0082, 0.0187, 0.0000 | 0.0072 | 0.0165 | 0.0000 | weak |
| 3.592 | V4 (O p 90%) | C1 (Eu f 94%) | 0.0004, 0.0137, 0.0000 | 0.0003 | 0.0129 | 0.0000 | weak |
| 3.612 | V5 (O p 90%) | C1 (Eu f 94%) | 0.0069, 0.0010, 0.0002 | 0.0065 | 0.0009 | 0.0002 | weak |
| 3.661 | V4 (O p 90%) | C2 (Eu f 95%) | 0.0046, 0.0087, 0.0000 | 0.0044 | 0.0084 | 0.0000 | weak |
| 3.681 | V5 (O p 90%) | C2 (Eu f 95%) | 0.0023, 0.0031, 0.0000 | 0.0022 | 0.0029 | 0.0000 | weak |

At (0.333, 0.333, 0):

| ΔE (eV) | From | To | r² along x, y, z (Å²) | f along x | f along y | f along z | Kind |
| --- | --- | --- | --- | --- | --- | --- | --- |
| 3.282 | V1 (O p 91%) | C1 (Eu f 96%) | 0.0221, 0.0000, 0.0000 | 0.0191 | 0.0000 | 0.0000 | weak |
| 3.386 | V1 (O p 91%) | C2 (Eu f 95%) | 0.0048, 0.0047, 0.0000 | 0.0043 | 0.0041 | 0.0000 | weak |
| 3.400 | V2 (O p 90%) | C1 (Eu f 96%) | 0.0121, 0.0118, 0.0000 | 0.0108 | 0.0105 | 0.0000 | weak |
| 3.454 | V3 (O p 92%) | C1 (Eu f 96%) | 0.0085, 0.0219, 0.0000 | 0.0077 | 0.0199 | 0.0000 | weak |
| 3.504 | V2 (O p 90%) | C2 (Eu f 95%) | 0.0157, 0.0183, 0.0001 | 0.0144 | 0.0168 | 0.0001 | weak |
| 3.558 | V3 (O p 92%) | C2 (Eu f 95%) | 0.0026, 0.0106, 0.0000 | 0.0024 | 0.0099 | 0.0000 | weak |
| 3.560 | V4 (O p 90%) | C1 (Eu f 96%) | 0.0035, 0.0124, 0.0002 | 0.0033 | 0.0116 | 0.0001 | weak |
| 3.664 | V4 (O p 90%) | C2 (Eu f 95%) | 0.0122, 0.0003, 0.0002 | 0.0117 | 0.0003 | 0.0002 | weak |
| 3.691 | V5 (O p 89%) | C1 (Eu f 96%) | 0.0005, 0.0021, 0.0000 | 0.0004 | 0.0021 | 0.0000 | weak |
| 3.743 | V6 (O p 90%) | C1 (Eu f 96%) | 0.0015, 0.0146, 0.0001 | 0.0014 | 0.0143 | 0.0001 | weak |

At Γ:

| ΔE (eV) | From | To | r² along x, y, z (Å²) | f along x | f along y | f along z | Kind |
| --- | --- | --- | --- | --- | --- | --- | --- |
| 2.972 | V1 (O p 86%) | C1 (Eu f 94%) | 0.0000, 0.0000, 0.0000 | 0.0000 | 0.0000 | 0.0000 | forbidden |
| 3.075 | V1 (O p 86%) | C2 (Eu f 93%) | 0.0000, 0.0000, 0.0000 | 0.0000 | 0.0000 | 0.0000 | forbidden |
| 3.167 | V2 (O p 84%) | C1 (Eu f 94%) | 0.0001, 0.0000, 0.0004 | 0.0001 | 0.0000 | 0.0003 | forbidden |
| 3.187 | V3 (O p 88%) | C1 (Eu f 94%) | 0.0001, 0.0000, 0.0000 | 0.0001 | 0.0000 | 0.0000 | forbidden |
| 3.263 | V4 (O p 84%) | C1 (Eu f 94%) | 0.0000, 0.0001, 0.0007 | 0.0000 | 0.0001 | 0.0006 | forbidden |
| 3.270 | V2 (O p 84%) | C2 (Eu f 93%) | 0.0003, 0.0000, 0.0008 | 0.0002 | 0.0000 | 0.0007 | forbidden |
| 3.290 | V3 (O p 88%) | C2 (Eu f 93%) | 0.0000, 0.0000, 0.0003 | 0.0000 | 0.0000 | 0.0003 | forbidden |
| 3.348 | V5 (O p 96%) | C1 (Eu f 94%) | 0.0172, 0.0288, 0.0000 | 0.0151 | 0.0253 | 0.0000 | weak |
| 3.366 | V4 (O p 84%) | C2 (Eu f 93%) | 0.0001, 0.0003, 0.0002 | 0.0001 | 0.0003 | 0.0001 | forbidden |
| 3.451 | V5 (O p 96%) | C2 (Eu f 93%) | 0.0077, 0.0244, 0.0001 | 0.0070 | 0.0221 | 0.0001 | weak |

The lowest transition, at (0, 0.5, 0.5), goes from O p 86% to Eu f 96%. It is forbidden. None of the transitions listed is allowed.

#### The spectrum

These are rows of VASP's imaginary part, every 0.1 eV and then every 0.5, on the 3×2×2 mesh, from just under the gap, before any shift.

```
  frequency dependent IMAGINARY DIELECTRIC FUNCTION (independent particle, no local field effects) density-density
     E(ev)      X         Y         Z
    2.700000    0.000000    0.000000    0.000000
    2.800000    0.000002    0.000005    0.000018
    2.900000    0.000020    0.000277    0.000090
    3.000000    0.000400    0.004107    0.000117
    3.100000    0.006601    0.011063    0.001015
    3.200000    0.064381    0.030002    0.004408
    3.300000    0.169253    0.116002    0.004899
    3.400000    0.165154    0.163545    0.001618
    3.500000    0.122272    0.128089    0.000700
    3.600000    0.090604    0.129117    0.001484
    3.700000    0.200238    0.117162    0.006680
    3.800000    0.345343    0.094217    0.023367
    3.900000    0.300642    0.073330    0.048458
    4.000000    0.220696    0.071626    0.077005
    4.100000    0.131839    0.063467    0.095515
    4.200000    0.119322    0.154455    0.104139
    4.300000    0.108126    0.283713    0.091303
    4.400000    0.127171    0.423463    0.094773
    4.500000    0.146004    0.540093    0.185605
    4.600000    0.322487    0.284680    0.514706
    4.700000    0.631730    0.257658    0.938946
    4.800000    0.640993    0.340063    1.144508
    4.900000    0.816947    0.470106    1.499334
    5.000000    1.119253    0.742885    1.717997
    5.100000    1.426658    1.104337    1.794732
    5.200000    1.584180    1.560378    1.822806
    5.300000    1.863211    2.192408    2.098841
    5.400000    2.254030    2.555755    2.129317
    5.500000    3.000025    3.064145    1.836043
    5.600000    3.485798    3.613710    1.774670
    5.700000    3.494892    3.479414    2.034685
    5.800000    3.413582    3.386905    2.246803
    5.900000    3.357403    3.274723    2.147205
    6.000000    3.106916    3.593995    2.009357
    6.100000    3.178770    4.032955    2.246369
    6.200000    3.347980    4.008593    2.588044
    6.300000    3.650308    3.991750    2.649603
    6.400000    3.816312    3.890361    2.651170
    6.500000    3.839219    3.565696    2.616363
    6.600000    3.521290    3.539978    2.602389
    6.700000    3.443893    3.485098    2.979532
    6.800000    3.480003    3.534885    3.266441
    6.900000    3.533074    3.630478    3.351141
    7.000000    3.509715    3.789413    3.320238
    7.100000    3.630773    3.736358    3.461753
    7.200000    3.839939    3.698936    3.774279
    7.300000    3.787851    3.843495    3.776447
    7.400000    3.676790    3.980146    3.651477
    7.500000    3.679717    3.891721    3.706613
    7.600000    3.782973    3.650737    3.547474
    7.700000    3.992351    3.642196    3.489076
    7.800000    3.824423    3.600722    3.540079
    7.900000    3.494101    3.622486    3.405237
    8.000000    3.536060    3.661632    3.341719
    8.100000    3.731166    3.661188    3.584662
    8.200000    3.645511    3.579036    3.630011
    8.300000    3.405589    3.563199    3.268743
    8.400000    3.403301    3.460874    3.107571
    8.500000    3.343925    3.343453    3.025152
    8.600000    3.153369    3.515345    3.054524
    8.700000    3.008681    4.048267    3.122957
    8.800000    3.124188    4.440195    3.041059
    8.900000    3.251692    3.857174    2.954136
    9.000000    3.333418    3.653942    3.017356
    9.100000    3.740186    3.944802    3.294277
    9.200000    4.086511    3.943523    3.537360
    9.300000    4.041397    3.709117    3.768034
    9.400000    3.715798    3.643537    4.016092
    9.500000    3.665139    3.663668    4.030305
    9.600000    3.883882    3.654585    4.095413
    9.700000    3.962571    3.805648    4.446488
    9.800000    4.289197    3.947235    4.821291
    9.900000    4.551117    3.811929    4.789396
   10.000000    4.516437    3.685690    4.696030
   10.100000    4.054089    3.653830    4.434203
   10.200000    3.737811    3.611193    3.776081
   10.300000    3.601983    3.662238    3.370417
   10.400000    3.322983    3.552293    3.273723
   10.500000    3.152665    3.349180    3.143675
   10.600000    3.028895    3.179422    3.035370
   10.700000    3.026041    3.091823    3.217667
   10.800000    3.029841    3.029335    3.235717
   10.900000    2.949851    3.152977    3.279184
   11.000000    2.925054    3.113791    3.082716
   11.100000    2.766099    2.972810    2.848707
   11.200000    2.611394    2.837571    2.702356
   11.300000    2.562937    2.624516    2.741315
   11.400000    2.465005    2.458846    2.725741
   11.500000    2.410558    2.459902    2.708957
   11.600000    2.356678    2.438579    2.598006
   11.700000    2.348794    2.388645    2.438652
   11.800000    2.325643    2.427751    2.357075
   11.900000    2.200142    2.373228    2.253785
   12.000000    2.180696    2.289126    2.154752
   12.100000    2.092038    2.211556    2.114345
   12.200000    1.981065    2.183385    2.076081
   12.300000    1.928779    2.100621    2.035453
   12.400000    1.868887    1.926706    1.928334
   12.500000    1.776677    1.841708    1.793477
   12.600000    1.663000    1.839470    1.676548
   12.700000    1.617609    1.809695    1.514754
   12.800000    1.520384    1.817699    1.476497
   12.900000    1.434097    1.711980    1.503256
   13.000000    1.433121    1.614232    1.386701
   13.500000    1.273929    1.420122    1.161429
   14.000000    1.179516    1.258881    1.084309
   14.500000    1.107211    1.117960    1.032860
   15.000000    1.059966    1.032494    1.024249
   15.500000    1.138425    1.225629    1.179036
   16.000000    1.712034    1.461206    1.786258
   16.500000    2.491375    1.980114    2.179712
   17.000000    2.588913    2.121674    2.183982
   17.500000    2.510692    2.357424    2.196209
   18.000000    2.590561    2.461876    2.234491
```

Every transition under 30 eV was moved up by the 0.211 eV that brings the gap to HSE06's, with its dipole kept, and ε₁ was found again. That takes the mean static permittivity from 3.56 to 3.50, with principal values from 3.28 to 3.64.

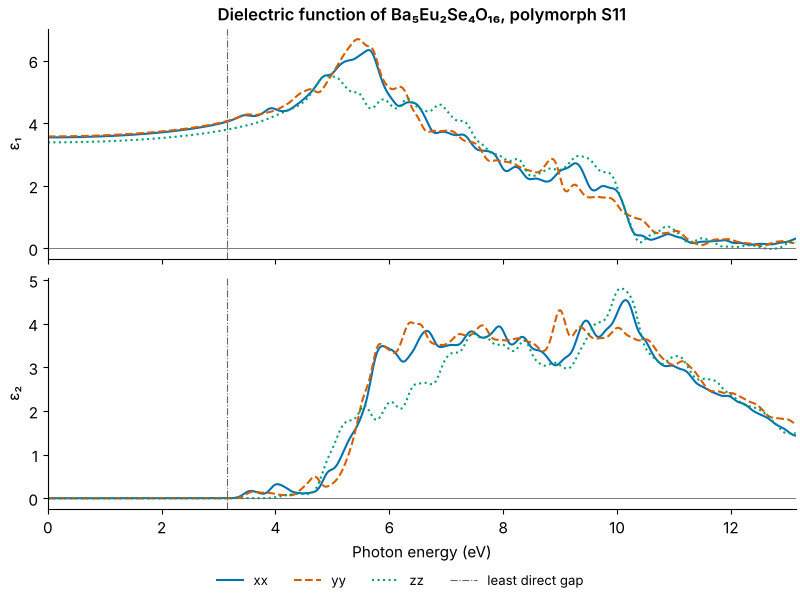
The real (top) and imaginary (bottom) diagonal parts of the dielectric tensor from independent transitions in r²SCAN+rVV10+U, moved up by 0.21 eV to HSE06's gap, smoothed by 0.05 eV.

The table gives the tensor that results, in the axes above, each value as a mean over 0.02 eV. The complex index is n + ik = √ε, the absorption coefficient is α = 4πk/λ, and the reflectance face on is |(√ε − 1)/(√ε + 1)|². In the table n, k and α are those of the mean of the tensor's diagonal, and R is the mean over its three principal polarisations.

| Energy (eV) | ε₁ xx | ε₁ yy | ε₁ zz | ε₁ xy | ε₁ xz | ε₁ yz | ε₂ xx | ε₂ yy | ε₂ zz | ε₂ xy | ε₂ xz | ε₂ yz | n | k | α (1/µm) | R (%) |
| --- | --- | --- | --- | --- | --- | --- | --- | --- | --- | --- | --- | --- | --- | --- | --- | --- |
| 0.0 | 3.55 | 3.58 | 3.39 | 0.07 | -0.10 | 0.11 | 0.00 | 0.00 | 0.00 | 0.00 | 0.00 | 0.00 | 1.872 | 0.000 | 0.00 | 9.2 |
| 0.5 | 3.56 | 3.59 | 3.39 | 0.07 | -0.10 | 0.11 | 0.00 | 0.00 | 0.00 | 0.00 | 0.00 | 0.00 | 1.874 | 0.000 | 0.00 | 9.2 |
| 1.0 | 3.58 | 3.61 | 3.42 | 0.08 | -0.11 | 0.11 | 0.00 | 0.00 | 0.00 | 0.00 | 0.00 | 0.00 | 1.881 | 0.000 | 0.00 | 9.3 |
| 1.5 | 3.63 | 3.66 | 3.46 | 0.08 | -0.11 | 0.11 | 0.00 | 0.00 | 0.00 | 0.00 | 0.00 | 0.00 | 1.894 | 0.000 | 0.00 | 9.5 |
| 2.0 | 3.71 | 3.74 | 3.53 | 0.08 | -0.12 | 0.12 | 0.00 | 0.00 | 0.00 | 0.00 | 0.00 | 0.00 | 1.912 | 0.000 | 0.00 | 9.8 |
| 2.2 | 3.75 | 3.78 | 3.56 | 0.08 | -0.12 | 0.12 | 0.00 | 0.00 | 0.00 | 0.00 | 0.00 | 0.00 | 1.922 | 0.000 | 0.00 | 9.9 |
| 2.3 | 3.77 | 3.80 | 3.58 | 0.08 | -0.12 | 0.12 | 0.00 | 0.00 | 0.00 | 0.00 | 0.00 | 0.00 | 1.927 | 0.000 | 0.00 | 10.0 |
| 2.4 | 3.79 | 3.82 | 3.60 | 0.09 | -0.12 | 0.13 | 0.00 | 0.00 | 0.00 | 0.00 | 0.00 | 0.00 | 1.933 | 0.000 | 0.00 | 10.1 |
| 2.5 | 3.82 | 3.84 | 3.62 | 0.09 | -0.12 | 0.13 | 0.00 | 0.00 | 0.00 | 0.00 | 0.00 | 0.00 | 1.939 | 0.000 | 0.00 | 10.2 |
| 2.6 | 3.84 | 3.87 | 3.64 | 0.09 | -0.13 | 0.13 | 0.00 | 0.00 | 0.00 | 0.00 | 0.00 | 0.00 | 1.945 | 0.000 | 0.00 | 10.3 |
| 2.7 | 3.87 | 3.90 | 3.66 | 0.09 | -0.13 | 0.13 | 0.00 | 0.00 | 0.00 | 0.00 | 0.00 | 0.00 | 1.952 | 0.000 | 0.00 | 10.4 |
| 2.8 | 3.90 | 3.93 | 3.69 | 0.09 | -0.13 | 0.13 | 0.00 | 0.00 | 0.00 | 0.00 | 0.00 | 0.00 | 1.960 | 0.000 | 0.00 | 10.5 |
| 2.9 | 3.94 | 3.96 | 3.72 | 0.09 | -0.13 | 0.14 | 0.00 | 0.00 | 0.00 | 0.00 | 0.00 | 0.00 | 1.968 | 0.000 | 0.00 | 10.6 |
| 3.0 | 3.98 | 4.00 | 3.75 | 0.09 | -0.14 | 0.14 | 0.00 | 0.00 | 0.00 | 0.00 | 0.00 | 0.00 | 1.977 | 0.000 | 0.00 | 10.8 |
| 3.1 | 4.02 | 4.04 | 3.78 | 0.09 | -0.14 | 0.14 | 0.00 | 0.00 | 0.00 | 0.00 | 0.00 | 0.00 | 1.987 | 0.000 | 0.00 | 10.9 |
| 3.2 | 4.08 | 4.09 | 3.81 | 0.10 | -0.14 | 0.15 | 0.00 | 0.00 | 0.00 | 0.00 | 0.00 | 0.00 | 1.999 | 0.000 | 0.01 | 11.1 |
| 3.3 | 4.15 | 4.15 | 3.85 | 0.10 | -0.15 | 0.15 | 0.01 | 0.01 | 0.00 | 0.00 | 0.00 | 0.00 | 2.012 | 0.001 | 0.05 | 11.3 |
| 3.4 | 4.24 | 4.23 | 3.89 | 0.10 | -0.15 | 0.16 | 0.05 | 0.02 | 0.00 | 0.01 | 0.00 | 0.00 | 2.030 | 0.007 | 0.23 | 11.5 |
| 3.5 | 4.26 | 4.29 | 3.93 | 0.08 | -0.16 | 0.16 | 0.16 | 0.11 | 0.01 | 0.01 | 0.00 | 0.00 | 2.040 | 0.022 | 0.78 | 11.7 |
| 3.6 | 4.22 | 4.26 | 3.98 | 0.07 | -0.17 | 0.17 | 0.17 | 0.16 | 0.00 | -0.03 | 0.00 | 0.00 | 2.038 | 0.027 | 1.00 | 11.7 |
| 3.7 | 4.24 | 4.27 | 4.03 | 0.12 | -0.17 | 0.17 | 0.13 | 0.13 | 0.00 | -0.05 | 0.00 | 0.00 | 2.045 | 0.021 | 0.79 | 11.8 |
| 3.8 | 4.35 | 4.32 | 4.09 | 0.14 | -0.18 | 0.18 | 0.09 | 0.13 | 0.00 | -0.02 | 0.00 | 0.00 | 2.063 | 0.018 | 0.68 | 12.0 |
| 3.9 | 4.50 | 4.36 | 4.16 | 0.14 | -0.19 | 0.19 | 0.19 | 0.12 | 0.01 | 0.00 | 0.01 | 0.01 | 2.083 | 0.025 | 0.99 | 12.3 |
| 4.0 | 4.45 | 4.41 | 4.24 | 0.14 | -0.21 | 0.19 | 0.34 | 0.10 | 0.02 | 0.01 | 0.00 | 0.01 | 2.090 | 0.037 | 1.50 | 12.4 |
| 4.1 | 4.38 | 4.50 | 4.32 | 0.13 | -0.22 | 0.19 | 0.30 | 0.07 | 0.04 | 0.02 | -0.02 | 0.00 | 2.098 | 0.033 | 1.37 | 12.6 |
| 4.2 | 4.39 | 4.60 | 4.40 | 0.11 | -0.20 | 0.21 | 0.23 | 0.07 | 0.07 | 0.01 | -0.03 | -0.01 | 2.112 | 0.030 | 1.28 | 12.8 |
| 4.3 | 4.49 | 4.74 | 4.47 | 0.13 | -0.21 | 0.24 | 0.14 | 0.06 | 0.09 | 0.00 | 0.01 | -0.01 | 2.138 | 0.023 | 1.00 | 13.1 |
| 4.4 | 4.63 | 4.92 | 4.56 | 0.13 | -0.25 | 0.26 | 0.12 | 0.14 | 0.11 | 0.00 | 0.02 | 0.00 | 2.168 | 0.028 | 1.26 | 13.6 |
| 4.5 | 4.77 | 5.01 | 4.68 | 0.12 | -0.30 | 0.28 | 0.11 | 0.27 | 0.09 | -0.02 | 0.01 | 0.00 | 2.196 | 0.036 | 1.63 | 14.0 |
| 4.6 | 4.94 | 5.11 | 4.88 | 0.14 | -0.36 | 0.32 | 0.13 | 0.39 | 0.09 | -0.04 | -0.01 | 0.02 | 2.231 | 0.046 | 2.12 | 14.5 |
| 4.7 | 5.15 | 5.00 | 5.17 | 0.18 | -0.43 | 0.36 | 0.14 | 0.55 | 0.17 | -0.05 | -0.06 | 0.05 | 2.261 | 0.064 | 3.05 | 14.9 |
| 4.8 | 5.45 | 4.99 | 5.46 | 0.20 | -0.48 | 0.42 | 0.29 | 0.32 | 0.47 | -0.04 | -0.18 | 0.09 | 2.304 | 0.078 | 3.79 | 15.6 |
| 4.9 | 5.54 | 5.31 | 5.51 | 0.23 | -0.41 | 0.44 | 0.61 | 0.25 | 0.88 | -0.05 | -0.33 | 0.22 | 2.338 | 0.124 | 6.18 | 16.2 |
| 5.0 | 5.56 | 5.58 | 5.48 | 0.28 | -0.32 | 0.36 | 0.64 | 0.33 | 1.11 | -0.05 | -0.32 | 0.29 | 2.358 | 0.147 | 7.47 | 16.6 |
| 5.1 | 5.82 | 5.88 | 5.46 | 0.30 | -0.34 | 0.34 | 0.79 | 0.46 | 1.48 | -0.05 | -0.41 | 0.31 | 2.399 | 0.190 | 9.80 | 17.3 |
| 5.2 | 5.96 | 6.20 | 5.22 | 0.46 | -0.15 | 0.30 | 1.08 | 0.71 | 1.72 | -0.08 | -0.51 | 0.40 | 2.419 | 0.241 | 12.72 | 17.8 |
| 5.3 | 6.01 | 6.44 | 5.02 | 0.61 | -0.02 | 0.17 | 1.38 | 1.05 | 1.80 | 0.15 | -0.39 | 0.42 | 2.431 | 0.290 | 15.56 | 18.0 |
| 5.4 | 6.05 | 6.68 | 4.99 | 0.55 | -0.03 | 0.14 | 1.56 | 1.50 | 1.79 | 0.38 | -0.29 | 0.36 | 2.453 | 0.330 | 18.06 | 18.4 |
| 5.5 | 6.20 | 6.69 | 4.94 | 0.40 | -0.06 | 0.12 | 1.85 | 2.15 | 2.07 | 0.59 | -0.30 | 0.42 | 2.472 | 0.408 | 22.77 | 19.1 |
| 5.6 | 6.33 | 6.43 | 4.55 | 0.09 | 0.04 | -0.01 | 2.21 | 2.51 | 2.15 | 0.63 | -0.28 | 0.41 | 2.447 | 0.468 | 26.55 | 19.1 |
| 5.7 | 6.32 | 6.48 | 4.44 | -0.06 | 0.00 | -0.10 | 2.92 | 2.98 | 1.85 | 0.46 | -0.13 | 0.32 | 2.455 | 0.527 | 30.43 | 19.4 |
| 5.8 | 5.74 | 5.86 | 4.66 | -0.12 | -0.17 | -0.10 | 3.45 | 3.60 | 1.77 | 0.41 | -0.15 | 0.16 | 2.407 | 0.610 | 35.88 | 19.6 |
| 5.9 | 5.19 | 5.33 | 4.80 | -0.30 | -0.15 | 0.05 | 3.50 | 3.48 | 2.01 | 0.17 | -0.35 | 0.14 | 2.348 | 0.638 | 38.15 | 19.2 |
| 6.0 | 4.88 | 5.11 | 4.64 | -0.01 | 0.02 | 0.01 | 3.42 | 3.41 | 2.24 | -0.11 | -0.33 | 0.20 | 2.303 | 0.656 | 39.89 | 18.8 |
| 6.1 | 4.63 | 5.09 | 4.43 | 0.26 | 0.08 | 0.03 | 3.37 | 3.28 | 2.16 | 0.03 | -0.25 | 0.15 | 2.266 | 0.648 | 40.05 | 18.3 |
| 6.2 | 4.51 | 5.20 | 4.56 | 0.30 | 0.05 | 0.01 | 3.12 | 3.53 | 2.00 | 0.32 | -0.12 | 0.18 | 2.272 | 0.635 | 39.90 | 18.2 |
| 6.3 | 4.69 | 4.97 | 4.83 | 0.08 | -0.06 | -0.02 | 3.16 | 3.96 | 2.22 | 0.37 | -0.15 | 0.06 | 2.300 | 0.677 | 43.23 | 19.0 |
| 6.4 | 4.66 | 4.43 | 4.70 | 0.12 | -0.01 | 0.14 | 3.33 | 4.05 | 2.58 | 0.34 | -0.16 | 0.04 | 2.266 | 0.732 | 47.50 | 19.2 |
| 6.5 | 4.61 | 4.24 | 4.48 | 0.02 | -0.09 | 0.16 | 3.59 | 3.99 | 2.63 | 0.53 | -0.08 | 0.14 | 2.240 | 0.759 | 50.03 | 19.1 |
| 6.6 | 4.30 | 3.79 | 4.42 | -0.28 | -0.18 | 0.13 | 3.81 | 3.94 | 2.65 | 0.48 | -0.18 | 0.16 | 2.190 | 0.791 | 52.94 | 19.1 |
| 6.7 | 3.90 | 3.71 | 4.35 | -0.34 | -0.13 | 0.12 | 3.86 | 3.58 | 2.63 | 0.22 | -0.26 | 0.11 | 2.144 | 0.783 | 53.14 | 18.5 |
| 6.8 | 3.64 | 3.77 | 4.50 | -0.29 | -0.13 | 0.24 | 3.55 | 3.54 | 2.60 | 0.15 | -0.29 | 0.10 | 2.132 | 0.757 | 52.20 | 18.1 |
| 6.9 | 3.74 | 3.74 | 4.64 | -0.34 | -0.04 | 0.29 | 3.45 | 3.50 | 2.94 | 0.03 | -0.41 | 0.25 | 2.152 | 0.767 | 53.62 | 18.3 |
| 7.0 | 3.71 | 3.76 | 4.42 | -0.27 | 0.18 | 0.18 | 3.49 | 3.53 | 3.23 | -0.18 | -0.29 | 0.34 | 2.145 | 0.797 | 56.51 | 18.5 |
| 7.1 | 3.64 | 3.77 | 4.20 | 0.02 | 0.06 | 0.14 | 3.52 | 3.62 | 3.34 | -0.31 | -0.06 | 0.28 | 2.131 | 0.820 | 59.00 | 18.6 |
| 7.2 | 3.61 | 3.62 | 4.05 | 0.27 | -0.08 | 0.18 | 3.49 | 3.78 | 3.32 | -0.08 | -0.12 | 0.27 | 2.112 | 0.836 | 61.00 | 18.7 |
| 7.3 | 3.66 | 3.44 | 4.10 | 0.18 | -0.13 | 0.20 | 3.61 | 3.74 | 3.43 | 0.13 | -0.15 | 0.37 | 2.111 | 0.851 | 63.00 | 18.8 |
| 7.4 | 3.48 | 3.41 | 3.91 | 0.09 | -0.19 | 0.12 | 3.83 | 3.70 | 3.74 | 0.11 | -0.27 | 0.37 | 2.098 | 0.896 | 67.19 | 19.3 |
| 7.5 | 3.20 | 3.38 | 3.52 | 0.14 | -0.10 | 0.17 | 3.80 | 3.81 | 3.79 | 0.14 | -0.36 | 0.38 | 2.054 | 0.925 | 70.34 | 19.3 |
| 7.6 | 3.12 | 3.20 | 3.36 | 0.07 | -0.05 | 0.17 | 3.67 | 3.97 | 3.65 | 0.22 | -0.36 | 0.50 | 2.023 | 0.931 | 71.70 | 19.1 |
| 7.7 | 3.12 | 2.84 | 3.22 | 0.01 | 0.00 | 0.03 | 3.69 | 3.92 | 3.70 | 0.15 | -0.38 | 0.56 | 1.989 | 0.948 | 73.99 | 19.1 |
| 7.8 | 3.08 | 2.77 | 3.00 | 0.07 | 0.03 | -0.04 | 3.77 | 3.64 | 3.57 | 0.13 | -0.34 | 0.49 | 1.957 | 0.935 | 73.94 | 18.6 |
| 7.9 | 2.91 | 2.83 | 3.02 | 0.09 | 0.02 | -0.01 | 3.97 | 3.64 | 3.50 | 0.20 | -0.37 | 0.52 | 1.953 | 0.948 | 75.90 | 18.7 |
| 8.0 | 2.48 | 2.77 | 2.89 | 0.03 | 0.10 | -0.10 | 3.86 | 3.61 | 3.54 | 0.27 | -0.38 | 0.63 | 1.908 | 0.962 | 78.00 | 18.7 |
| 8.1 | 2.47 | 2.76 | 2.77 | -0.07 | 0.10 | -0.29 | 3.52 | 3.62 | 3.42 | 0.25 | -0.31 | 0.58 | 1.882 | 0.935 | 76.78 | 18.1 |
| 8.2 | 2.63 | 2.70 | 2.84 | -0.07 | 0.04 | -0.34 | 3.53 | 3.65 | 3.34 | 0.16 | -0.33 | 0.47 | 1.893 | 0.927 | 77.05 | 18.1 |
| 8.3 | 2.55 | 2.59 | 2.87 | -0.04 | 0.04 | -0.39 | 3.71 | 3.67 | 3.54 | 0.18 | -0.47 | 0.41 | 1.895 | 0.961 | 80.83 | 18.6 |
| 8.4 | 2.24 | 2.52 | 2.47 | -0.08 | 0.25 | -0.41 | 3.66 | 3.60 | 3.65 | 0.16 | -0.52 | 0.31 | 1.840 | 0.988 | 84.12 | 18.8 |
| 8.5 | 2.20 | 2.47 | 2.27 | -0.07 | 0.33 | -0.34 | 3.42 | 3.58 | 3.30 | 0.14 | -0.42 | 0.27 | 1.796 | 0.956 | 82.33 | 17.9 |
| 8.6 | 2.24 | 2.40 | 2.37 | -0.04 | 0.42 | -0.40 | 3.40 | 3.48 | 3.12 | 0.11 | -0.35 | 0.30 | 1.790 | 0.931 | 81.14 | 17.5 |
| 8.7 | 2.15 | 2.54 | 2.44 | 0.01 | 0.43 | -0.47 | 3.35 | 3.33 | 3.04 | 0.16 | -0.22 | 0.21 | 1.789 | 0.905 | 79.82 | 17.1 |
| 8.8 | 2.12 | 2.82 | 2.56 | -0.07 | 0.41 | -0.45 | 3.18 | 3.48 | 3.05 | 0.24 | -0.15 | 0.12 | 1.816 | 0.892 | 79.52 | 17.0 |
| 8.9 | 2.28 | 2.90 | 2.53 | -0.19 | 0.38 | -0.47 | 3.02 | 3.99 | 3.13 | 0.19 | -0.07 | 0.04 | 1.846 | 0.915 | 82.52 | 17.5 |
| 9.0 | 2.50 | 2.27 | 2.49 | -0.19 | 0.28 | -0.32 | 3.10 | 4.45 | 3.05 | 0.01 | -0.04 | -0.12 | 1.830 | 0.965 | 87.98 | 18.1 |
| 9.1 | 2.54 | 1.71 | 2.60 | -0.05 | 0.25 | -0.20 | 3.24 | 3.92 | 2.96 | 0.00 | -0.09 | 0.02 | 1.782 | 0.946 | 87.29 | 17.7 |
| 9.2 | 2.66 | 2.02 | 2.82 | -0.05 | 0.28 | -0.30 | 3.31 | 3.63 | 2.99 | 0.02 | -0.10 | 0.01 | 1.824 | 0.908 | 84.68 | 17.3 |
| 9.3 | 2.75 | 2.03 | 2.97 | 0.06 | 0.30 | -0.21 | 3.69 | 3.92 | 3.26 | -0.02 | -0.10 | -0.06 | 1.876 | 0.965 | 90.98 | 18.7 |
| 9.4 | 2.47 | 1.72 | 2.93 | 0.12 | 0.37 | -0.15 | 4.05 | 3.92 | 3.51 | 0.12 | -0.04 | 0.01 | 1.854 | 1.031 | 98.26 | 19.8 |
| 9.5 | 1.98 | 1.61 | 2.89 | 0.04 | 0.30 | -0.18 | 4.08 | 3.74 | 3.74 | 0.17 | 0.04 | 0.06 | 1.813 | 1.062 | 102.26 | 20.1 |
| 9.6 | 1.81 | 1.65 | 2.68 | 0.05 | 0.27 | -0.23 | 3.76 | 3.65 | 4.00 | 0.15 | 0.04 | 0.06 | 1.783 | 1.066 | 103.73 | 19.9 |
| 9.7 | 1.98 | 1.64 | 2.46 | 0.09 | 0.25 | -0.24 | 3.66 | 3.67 | 4.03 | 0.22 | 0.08 | 0.06 | 1.778 | 1.065 | 104.73 | 19.8 |
| 9.8 | 1.99 | 1.62 | 2.43 | 0.01 | 0.14 | -0.33 | 3.87 | 3.67 | 4.08 | 0.34 | 0.08 | 0.01 | 1.785 | 1.085 | 107.74 | 20.2 |
| 9.9 | 1.92 | 1.62 | 2.41 | -0.18 | 0.16 | -0.30 | 3.94 | 3.78 | 4.39 | 0.28 | -0.04 | -0.14 | 1.801 | 1.121 | 112.51 | 20.9 |
| 10.0 | 1.87 | 1.42 | 1.98 | -0.07 | 0.24 | -0.16 | 4.24 | 3.94 | 4.80 | 0.10 | -0.01 | -0.18 | 1.792 | 1.207 | 122.29 | 22.5 |
| 10.1 | 1.48 | 1.13 | 1.42 | 0.04 | 0.26 | -0.09 | 4.53 | 3.84 | 4.81 | 0.27 | 0.04 | -0.16 | 1.723 | 1.275 | 130.55 | 23.8 |
| 10.2 | 0.88 | 1.08 | 0.95 | -0.09 | 0.25 | 0.02 | 4.55 | 3.71 | 4.71 | 0.38 | 0.08 | -0.09 | 1.643 | 1.315 | 135.98 | 24.5 |
| 10.3 | 0.42 | 0.97 | 0.44 | -0.21 | 0.24 | -0.02 | 4.11 | 3.66 | 4.47 | 0.37 | 0.14 | 0.05 | 1.539 | 1.326 | 138.44 | 24.9 |
| 10.4 | 0.43 | 0.94 | 0.12 | -0.34 | 0.18 | -0.11 | 3.74 | 3.60 | 3.85 | 0.35 | 0.18 | 0.05 | 1.460 | 1.277 | 134.64 | 24.1 |
| 10.5 | 0.36 | 0.83 | 0.31 | -0.44 | 0.11 | -0.15 | 3.63 | 3.66 | 3.41 | 0.17 | 0.18 | 0.00 | 1.432 | 1.246 | 132.57 | 23.5 |
| 10.6 | 0.25 | 0.59 | 0.45 | -0.35 | 0.08 | -0.07 | 3.35 | 3.58 | 3.27 | 0.07 | 0.18 | -0.05 | 1.389 | 1.225 | 131.56 | 23.0 |
| 10.7 | 0.33 | 0.48 | 0.50 | -0.38 | -0.01 | -0.05 | 3.16 | 3.36 | 3.16 | 0.06 | 0.15 | 0.05 | 1.359 | 1.187 | 128.75 | 22.2 |
| 10.8 | 0.39 | 0.48 | 0.64 | -0.33 | -0.01 | -0.11 | 3.04 | 3.20 | 3.04 | -0.07 | 0.09 | 0.04 | 1.348 | 1.146 | 125.48 | 21.2 |
| 10.9 | 0.48 | 0.50 | 0.73 | -0.23 | -0.01 | -0.13 | 3.03 | 3.11 | 3.20 | -0.09 | 0.09 | 0.05 | 1.366 | 1.139 | 125.84 | 20.9 |
| 11.0 | 0.39 | 0.55 | 0.60 | -0.16 | -0.06 | -0.18 | 3.04 | 3.03 | 3.24 | -0.04 | 0.06 | 0.01 | 1.352 | 1.147 | 127.87 | 21.1 |
| 11.1 | 0.36 | 0.56 | 0.44 | -0.21 | -0.04 | -0.14 | 2.96 | 3.14 | 3.28 | 0.01 | -0.03 | -0.04 | 1.343 | 1.163 | 130.88 | 21.6 |
| 11.2 | 0.27 | 0.34 | 0.22 | -0.22 | 0.00 | -0.13 | 2.94 | 3.13 | 3.11 | -0.03 | -0.03 | -0.05 | 1.294 | 1.182 | 134.23 | 22.4 |
| 11.3 | 0.16 | 0.23 | 0.17 | -0.23 | 0.00 | -0.09 | 2.79 | 2.99 | 2.87 | -0.06 | -0.05 | -0.07 | 1.240 | 1.163 | 133.22 | 22.3 |
| 11.4 | 0.18 | 0.13 | 0.27 | -0.22 | 0.02 | -0.05 | 2.62 | 2.85 | 2.71 | -0.11 | -0.08 | -0.02 | 1.210 | 1.127 | 130.26 | 21.5 |
| 11.5 | 0.22 | 0.09 | 0.34 | -0.16 | 0.07 | -0.07 | 2.56 | 2.65 | 2.73 | -0.14 | -0.08 | 0.01 | 1.199 | 1.104 | 128.68 | 20.9 |
| 11.6 | 0.21 | 0.18 | 0.27 | -0.13 | 0.09 | -0.08 | 2.48 | 2.47 | 2.73 | -0.15 | -0.06 | -0.01 | 1.181 | 1.085 | 127.57 | 20.5 |
| 11.7 | 0.24 | 0.29 | 0.21 | -0.05 | 0.09 | -0.07 | 2.42 | 2.45 | 2.71 | -0.15 | -0.08 | 0.04 | 1.181 | 1.070 | 126.85 | 20.0 |
| 11.8 | 0.23 | 0.28 | 0.07 | -0.01 | 0.17 | -0.15 | 2.36 | 2.45 | 2.62 | -0.07 | -0.06 | 0.03 | 1.157 | 1.070 | 128.01 | 20.2 |
| 11.9 | 0.28 | 0.30 | 0.06 | -0.06 | 0.16 | -0.13 | 2.34 | 2.40 | 2.45 | -0.04 | 0.02 | -0.02 | 1.144 | 1.047 | 126.34 | 19.8 |
| 12.0 | 0.19 | 0.29 | 0.06 | -0.07 | 0.11 | -0.13 | 2.34 | 2.42 | 2.37 | -0.06 | 0.05 | -0.02 | 1.132 | 1.049 | 127.61 | 19.9 |
| 12.1 | 0.16 | 0.21 | 0.03 | -0.02 | 0.06 | -0.11 | 2.21 | 2.37 | 2.27 | -0.07 | 0.01 | -0.02 | 1.101 | 1.038 | 127.26 | 19.9 |
| 12.2 | 0.18 | 0.18 | 0.07 | 0.00 | 0.08 | -0.12 | 2.18 | 2.30 | 2.16 | 0.00 | -0.03 | -0.03 | 1.087 | 1.019 | 126.01 | 19.5 |
| 12.3 | 0.11 | 0.16 | 0.10 | -0.05 | 0.13 | -0.11 | 2.11 | 2.23 | 2.11 | 0.03 | -0.05 | -0.05 | 1.066 | 1.007 | 125.60 | 19.3 |
| 12.4 | 0.12 | 0.15 | 0.09 | -0.10 | 0.16 | -0.08 | 1.99 | 2.18 | 2.08 | 0.02 | 0.01 | -0.03 | 1.052 | 0.991 | 124.58 | 19.1 |
| 12.5 | 0.15 | 0.08 | 0.05 | -0.12 | 0.13 | -0.11 | 1.93 | 2.11 | 2.04 | -0.02 | 0.03 | -0.02 | 1.030 | 0.984 | 124.72 | 19.2 |
| 12.6 | 0.14 | 0.07 | -0.01 | -0.10 | 0.13 | -0.12 | 1.87 | 1.95 | 1.94 | -0.04 | 0.02 | -0.04 | 0.997 | 0.963 | 123.01 | 19.0 |
| 12.7 | 0.12 | 0.17 | -0.02 | -0.11 | 0.14 | -0.11 | 1.79 | 1.84 | 1.81 | -0.05 | 0.04 | -0.05 | 0.976 | 0.930 | 119.67 | 18.4 |
| 12.8 | 0.16 | 0.22 | -0.01 | -0.09 | 0.14 | -0.12 | 1.68 | 1.84 | 1.69 | -0.09 | 0.06 | -0.06 | 0.965 | 0.900 | 116.78 | 17.7 |
| 12.9 | 0.19 | 0.23 | 0.04 | -0.06 | 0.13 | -0.12 | 1.63 | 1.82 | 1.53 | -0.09 | 0.06 | -0.08 | 0.954 | 0.869 | 113.62 | 16.9 |
| 13.0 | 0.21 | 0.22 | 0.19 | -0.02 | 0.15 | -0.10 | 1.53 | 1.81 | 1.47 | -0.09 | 0.07 | -0.11 | 0.955 | 0.841 | 110.82 | 15.9 |
| 13.1 | 0.29 | 0.15 | 0.21 | 0.01 | 0.13 | -0.05 | 1.44 | 1.73 | 1.50 | -0.05 | 0.11 | -0.10 | 0.946 | 0.823 | 109.21 | 15.3 |
| 13.5 | 0.45 | 0.32 | 0.36 | -0.08 | 0.09 | -0.11 | 1.34 | 1.40 | 1.27 | -0.04 | 0.13 | -0.11 | 0.938 | 0.711 | 97.28 | 12.2 |
| 14.0 | 0.64 | 0.44 | 0.63 | -0.06 | -0.02 | -0.02 | 1.27 | 1.33 | 1.19 | -0.04 | 0.17 | -0.15 | 0.988 | 0.639 | 90.62 | 9.4 |
| 14.5 | 0.83 | 0.62 | 0.80 | 0.00 | -0.09 | 0.08 | 1.06 | 1.18 | 1.06 | -0.08 | 0.10 | -0.05 | 1.019 | 0.538 | 79.14 | 6.8 |
| 15.0 | 1.03 | 0.80 | 1.06 | 0.00 | -0.05 | 0.07 | 1.01 | 1.03 | 1.00 | -0.06 | -0.03 | 0.05 | 1.086 | 0.466 | 70.82 | 5.0 |
| 15.5 | 1.43 | 1.19 | 1.34 | 0.07 | -0.05 | 0.03 | 1.08 | 1.05 | 1.04 | -0.07 | -0.01 | 0.00 | 1.228 | 0.430 | 67.61 | 4.7 |
| 16.0 | 1.78 | 1.43 | 1.76 | 0.06 | -0.02 | 0.00 | 1.52 | 1.27 | 1.34 | -0.01 | 0.01 | 0.11 | 1.380 | 0.499 | 80.89 | 6.7 |
| 16.5 | 1.97 | 1.60 | 1.57 | 0.06 | 0.02 | -0.13 | 1.85 | 1.64 | 2.00 | 0.06 | -0.09 | 0.03 | 1.453 | 0.630 | 105.35 | 9.4 |
| 17.0 | 1.32 | 1.32 | 1.23 | -0.06 | 0.08 | 0.03 | 2.33 | 2.06 | 2.05 | 0.02 | 0.01 | -0.13 | 1.377 | 0.780 | 134.42 | 12.0 |
| 17.5 | 0.84 | 1.16 | 0.97 | -0.03 | -0.08 | 0.03 | 2.54 | 2.31 | 2.21 | -0.05 | 0.13 | -0.14 | 1.332 | 0.884 | 156.75 | 14.3 |
| 18.0 | 0.59 | 0.84 | 0.75 | 0.08 | -0.08 | 0.05 | 2.55 | 2.45 | 2.23 | -0.04 | 0.11 | 0.02 | 1.274 | 0.947 | 172.69 | 16.0 |

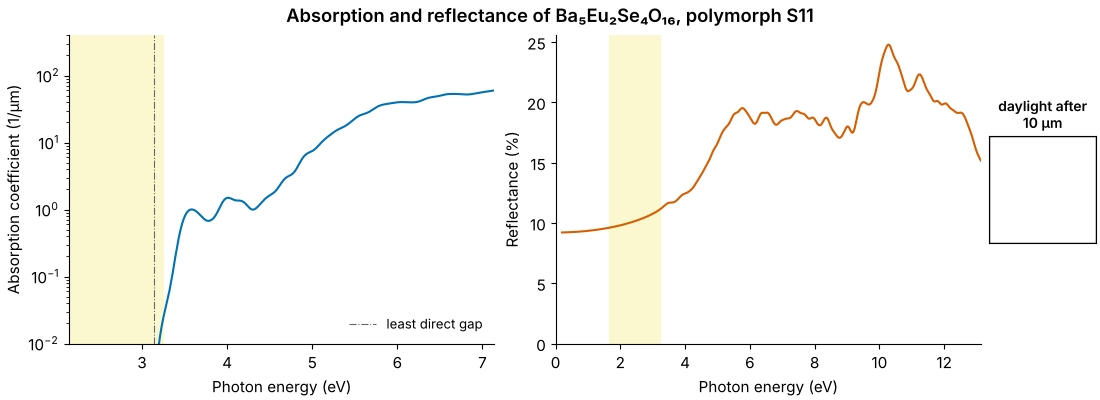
The absorption coefficient of the mean permittivity (left), and the reflectance face on as a mean over polarisations, smoothed by 0.05 eV (middle), moved up by 0.21 eV to HSE06's gap. Yellow marks the visible range. The square is the colour of daylight after 10 µm of the crystal, with no loss to reflection.

Daylight that has passed 10 µm of the crystal has the CIELAB coordinates L* 100, a* 0, b* 0, which is colourless. With no shift it has L* 100, a* 0, b* 0, which is colourless. Daylight and the eye are the CIE's standards, D65 and the observer of 1931. Excitons, which are left out, absorb below the gap, and so could colour it.

These are the most prominent peaks of the mean ε₂ between bands below 13 eV, after smoothing by 0.1 eV. The shares are those of the transitions within 0.25 eV of each, by the shells on which they start and end.

| Energy (eV) | ε₂ | Largest shares |
| --- | --- | --- |
| 7.54 | 3.77 | O p → O p 22%, O p → Ba d 20% and O p → Se p 16% |
| 10.10 | 4.32 | O p → Ba d 17%, O p → O p 15% and O p → Eu f 14% |

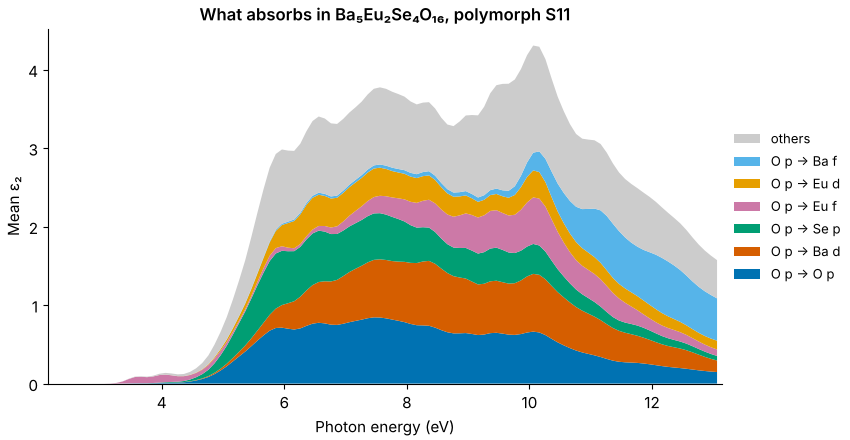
The mean ε₂, moved up by 0.21 eV to HSE06's gap, smoothed by 0.1 eV and split by the shells on which its transitions start and end. The shares are those at the coarser mesh's points, by the states' weights in the atoms' spheres.

#### Energy loss and films

A fast electron loses energy in proportion to −Im(1/ε), which peaks at a plasmon, where ε₁ passes through zero. A peak at which ε₁ stays far from zero comes from transitions between bands, and the main plasmon can lie above the range shown. Local fields, which are left out, move such peaks, and transitions above 30 eV count here only by their static part.

A free-standing film of thickness d passes the share |(1 − r²) e^(iδ) / (1 − r² e^(2iδ))|² of the light, with r = (√ε − 1)/(√ε + 1) and δ = 2π √ε d/λ. The table gives it in %, for the mean permittivity.

| Wavelength (nm) | 50 nm | 200 nm | 1000 nm |
| --- | --- | --- | --- |
| 193 | 6.6 | 0.0 | 0.0 |
| 248 | 61.0 | 16.2 | 0.0 |
| 355 | 62.0 | 62.5 | 33.3 |
| 405 | 64.7 | 99.1 | 83.3 |
| 486 | 68.5 | 68.4 | 100.0 |
| 589 | 73.8 | 75.7 | 67.3 |
| 656 | 76.9 | 89.7 | 87.5 |
| 1064 | 88.7 | 77.6 | 69.0 |
| 1550 | 94.1 | 68.9 | 70.1 |
| 2500 | 97.6 | 77.3 | 69.0 |

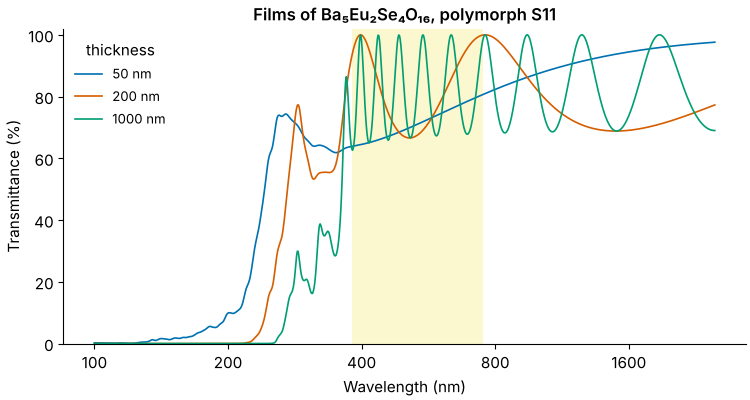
The transmittance of free-standing films of fine grains, with their interference fringes, moved up by 0.21 eV to HSE06's gap. Yellow marks the visible range.

#### Refractive index

Under the gap the principal indices are the roots of the tensor's eigenvalues, and the birefringence is the greatest less the least. The lattice's part, which lowers the index in the infrared, is left out.

| Wavelength (nm) | Least | Middle | Greatest | Mean | Birefringence |
| --- | --- | --- | --- | --- | --- |
| 486 | 1.871 | 1.970 | 1.983 | 1.941 | 0.112 |
| 589 | 1.850 | 1.943 | 1.957 | 1.917 | 0.106 |
| 656 | 1.842 | 1.933 | 1.946 | 1.907 | 0.104 |
| 1064 | 1.823 | 1.908 | 1.922 | 1.884 | 0.099 |
| 1550 | 1.817 | 1.901 | 1.914 | 1.877 | 0.098 |
| 2500 | 1.813 | 1.897 | 1.910 | 1.873 | 0.097 |
| 5000 | 1.812 | 1.895 | 1.908 | 1.872 | 0.097 |

The Abbe number is (n₅₈₉ − 1)/(n₄₈₆ − n₆₅₆) = 0.9165/0.03440 = 27. Infrared phonons and excitons, which are missing, would both lower it.

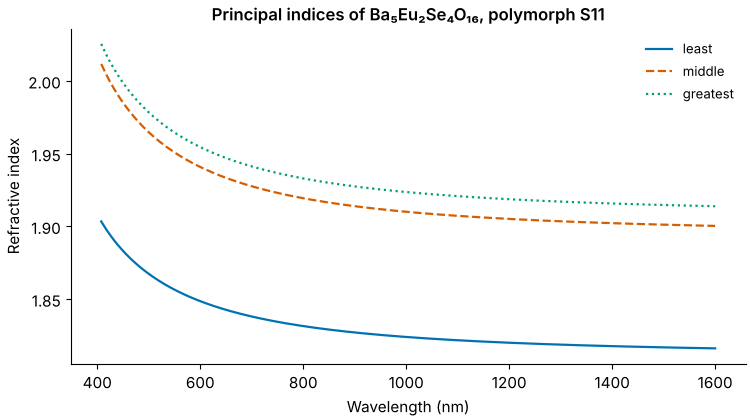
The three principal refractive indices where the crystal doesn't absorb by direct transitions, moved up by 0.21 eV to HSE06's gap. The lattice's part is left out.

Up to 2.36 eV the mean permittivity fits Sellmeier's form n² = 2.0419 + 1.4613 λ²/(λ² − 0.03657), with λ in µm, and misses by 4.3e-05 as a root mean square. From it come the group index, n − λ dn/dλ, and the dispersion of the group velocity, λ³/(2πc²) d²n/dλ². The lattice's part, which turns the dispersion negative in the infrared, is left out.

| Wavelength (nm) | Index | Group index | Dispersion (fs²/mm) |
| --- | --- | --- | --- |
| 589 | 1.917 | 2.018 | 358 |
| 656 | 1.908 | 1.985 | 301 |
| 1064 | 1.885 | 1.911 | 157 |
| 1550 | 1.878 | 1.890 | 102 |
| 2500 | 1.874 | 1.879 | 62 |

#### As a solar absorber

A film of thickness d with a mirror behind it absorbs the share 1 − exp(−2αd) of each energy in the standard spectrum AM1.5G (ASTM G173, 1000 W/m²), which gives its short-circuit current J. Its dark current is taken as the emission of a perfect absorber with its gap of 3.1159 eV, without spin–orbit coupling, at 300 K: J₀ = 2πq (kT)³ (x² + 2x + 2) exp(−x)/(h³c²) = 1.83e-46 mA/cm², with q the electron's charge and x the gap over kT. So a weak edge lowers the current, and isn't allowed to raise the open-circuit voltage, V = kT ln(J/J₀ + 1)/q. The efficiency is the greatest power on the diode's curve, J × V × the fill factor, over the sunlight's. All the sunlight above the gap would give 1.3 mA/cm² and 3.3%, which is Shockley and Queisser's limit. Defects, reflection and transport are left out.

| Thickness (nm) | J (mA/cm²) | Share of the light above the gap (%) | V (V) | Fill factor | Efficiency (%) |
| --- | --- | --- | --- | --- | --- |
| 50 | 0.05 | 4 | 2.644 | 0.945 | 0.1 |
| 100 | 0.09 | 7 | 2.661 | 0.946 | 0.2 |
| 200 | 0.17 | 13 | 2.677 | 0.946 | 0.4 |
| 500 | 0.34 | 27 | 2.695 | 0.946 | 0.9 |
| 1000 | 0.51 | 40 | 2.705 | 0.946 | 1.3 |
| 2000 | 0.66 | 51 | 2.712 | 0.947 | 1.7 |
| 5000 | 0.80 | 62 | 2.717 | 0.947 | 2.0 |

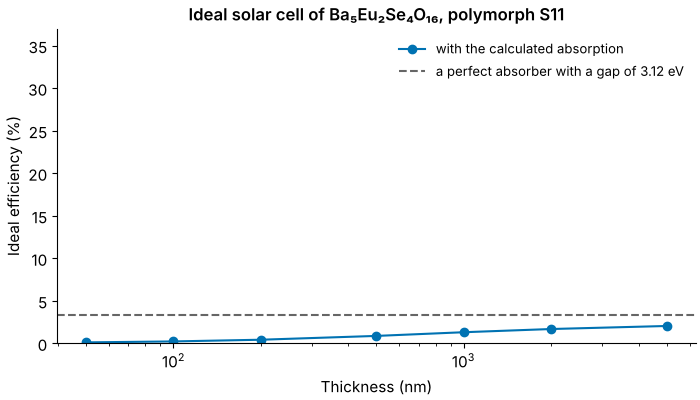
An ideal solar cell's efficiency against the film's thickness, with two passes of the light and a perfect absorber's dark current.

#### Error bars

Each value was found again from the coarser mesh's spectrum, and its error bar is the size of the change. That covers the sampling of the Brillouin zone alone. The last column has each value with r²SCAN+rVV10+U's own gap. Neither covers excitons, local fields or the lattice's motion.

|  | Finer mesh | Coarser mesh | ± | With no shift |
| --- | --- | --- | --- | --- |
| Mean electronic permittivity after the shift | 3.503 | 3.585 | 0.082 | 3.563 |
| Least principal permittivity | 3.281 | 3.349 | 0.068 | 3.332 |
| Greatest principal permittivity | 3.640 | 3.771 | 0.131 | 3.705 |
| Mean index at 589 nm | 1.9165 | 1.9404 | 0.0239 | 1.9369 |
| Birefringence at 589 nm without local fields | 0.1063 | 0.1228 | 0.0164 | 0.1100 |
| Abbe number | 26.6 | 26.1 | 0.6 | 24.3 |
| Energy at which absorption first reaches 1 per µm (eV) | 3.571 | 3.564 | 0.008 | 3.700 |
| Absorption 0.5 eV above the least direct gap (1/µm) | 0.93 | 1.38 | 0.45 | 0.87 |
| Absorption 1 eV above the least direct gap (1/µm) | 1.36 | 0.93 | 0.43 | 1.29 |
| Ideal solar efficiency of a 500 nm film (%) | 0.88 | 0.67 | 0.21 | 1.48 |
| Ideal solar efficiency of a 2 µm film (%) | 1.69 | 1.29 | 0.40 | 2.75 |
| Solar limit of a perfect absorber with the same gap (%) | 3.33 | 3.33 | 0.00 | 5.79 |
| Reflectance at 589 nm (%) | 9.88 | 10.23 | 0.35 | 10.18 |

#### Limits

HSE06's gap rests on a 2×2×1 mesh alone and has no error bar, because on the other mesh the electrons didn't settle.

The filling of the f shell comes from one start, and other fillings weren't searched here.

The shift rests on HSE06. Another hybrid can give another gap, which the error bars don't cover.

Local fields differ between the axes, so they can change the birefringence by far more than its error bar here. A self-consistent response to a field includes them, and this spectrum doesn't.

Gaussians at a few k-points give the absorption just above the edge as separate bumps, and what they spill under the least direct gap is cut from ε₂ but kept in ε₁. So the onset and any thin film's efficiency are rough.

Transitions within an open shell (d–d or f–f), which are weak but can set a crystal's colour, aren't described by independent electrons. Nor are the multiplets and the pull of a hole left in such a shell, so an edge that starts on one is rough.



Not in the ±: with an open f shell, so large a change of the gap by spin–orbit coupling may partly be a change of that shell's filling, which wasn't tested.

Not in the ±: the last pass of the run with spin–orbit coupling diverged, so the gap with that change is false.

Further known sources of error: the limited number of empty bands; the choice of spin order or orbital filling.

